# Simulated properties of LaYb2Ge3F19, polymorph S31

The nominal charges in LaYb2Ge3F19 are La +3, Yb +2, Ge +4 and F -1. A structure search gave the polymorphs and their orderings their names. “The learned potential” is the interatomic potential of that search. Our DFT code, like VASP, is a plane-wave DFT code. r²SCAN+EpsX is a hybrid whose share of exact exchange is set by the crystal's calculated ε∞. These logs supplement a report on the compound, whose other calculations supply the inputs that aren't derived here.

S31, an ordered state, as relaxed in r²SCAN+rVV10 with no U, in fractional coordinates:
P1; a 5.276, b 7.973, c 8.528, α 85.6, β 72.4, γ 89.2
La 0.879 0.769 0.227
Yb 0.557 0.549 0.914
Yb 0.179 0.253 0.694
Ge 0.866 0.301 0.329
Ge 0.217 0.760 0.612
Ge 0.543 0.071 0.023
F 0.481 0.285 0.072
F 0.615 0.028 0.218
F 0.557 0.812 0.496
F 0.637 0.852 0.996
F 0.876 0.711 0.727
F 0.576 0.233 0.516
F 0.317 0.733 0.799
F 0.252 0.407 0.865
F 0.154 0.978 0.652
F 0.820 0.518 0.403
F 0.267 0.620 0.135
F 0.127 0.801 0.425
F 0.798 0.560 0.075
F 0.202 0.003 0.128
F 0.278 0.542 0.572
F 0.805 0.382 0.750
F 0.463 0.097 0.834
F 0.095 0.251 0.458
F 0.892 0.121 0.924
La has 8 F at 2.30–2.70 Å; Yb has 7 or 8 F at 2.11–2.46 Å; Ge has 3 or 6 F at 1.78–1.89 Å.
By those neighbours, no two La share an anion; the Yb polyhedra share corners with one another and form chains; no two Ge share an anion. All the bonds between cations and anions together form a three-dimensional network.

A calculation below may use another cell or other axes, or relax the structure again.

## Magnetism of LaYb2Ge3F19, polymorph S31

These runs look for the magnetic ground state. They fix a Hubbard U, try several fillings of the open shells, and go on to compare spin orders where there are any to compare.

Starting structure, polymorph S31, as r²SCAN+rVV10 relaxed it
atoms  volume (Å³ an atom)
25     13.635

Our DFT code, linear response in r²SCAN+U, polymorph S31, in a first state, with U in = Yb 4.0 eV, cell repeated 2×1×1
Crystal: 50 atoms, lattice volume = 681.733 Å³
The response gave no U.

Mean energy of the shell's filled levels (eV), polymorph S31, and the U at which r²SCAN+U meets HSE06: U in + (HSE06 − at U in) / (at U in + 1 − at U in)
element  measured from                      HSE06  at U in  at U in + 1  U (eV)
Yb       the mean of the filled F p levels  0.243  -0.134   -0.685       3.32

Our DFT code, linear response in r²SCAN+U, polymorph S31, in the lowest state of the search below, with U in = Yb 3.32 eV, cell repeated 2×1×1
Crystal: 50 atoms, lattice volume = 681.733 Å³
Yb (atom 23 and its equivalents): n₀ = 12.9841, χ₀ = -0.0114 eV⁻¹, χ = -0.0113 eV⁻¹, U = 0.798 eV
Yb (atom 24 and its equivalents): n₀ = 12.9808, χ₀ = -0.0120 eV⁻¹, χ = -0.0119 eV⁻¹, U = 0.812 eV

Mean energy of the shell's filled levels (eV), polymorph S31, and the U at which r²SCAN+U meets HSE06: U in + (HSE06 − at U in) / (at U in + 1 − at U in)
element  measured from                      HSE06  at U in  at U in + 1  U (eV)
Yb       the mean of the filled F p levels  0.243  0.245    -0.308       3.32

U by element, polymorph S31. The U used comes from the state before the last search, as the mean over that element's sites, and the last column is how far it moves when recalculated in that search's lowest state
element  U used (eV)  from              change (eV)
Yb       3.32         matched to HSE06  0.0

Occupation-matrix control in r²SCAN+U, polymorph S31, Yb with 13 electrons: 12 of 12 starts converged (its two orbital bases give 11 distinct high-spin fillings), and the lowest 10 are listed.

start                                                                                     above lowest (eV an ion)  gap (eV)  moments (μB)
↑ x3 y3 z3 x(y2-z2) y(z2-x2) z(x2-y2) xyz, ↓ x3 y3 z3 x(y2-z2) z(x2-y2) xyz               0.0000                    1.82      Yb +0.98,+0.98
↑ z3 xz2 yz2 z(x2-y2) xyz x(x2-3y2) y(3x2-y2), ↓ z3 xz2 z(x2-y2) xyz x(x2-3y2) y(3x2-y2)  0.0000                    1.82      Yb +0.98,-0.98
↑ z3 xz2 yz2 z(x2-y2) xyz x(x2-3y2) y(3x2-y2), ↓ z3 xz2 yz2 z(x2-y2) xyz x(x2-3y2)        0.0000                    1.82      Yb +0.98,+0.98
↑ x3 y3 z3 x(y2-z2) y(z2-x2) z(x2-y2) xyz, ↓ x3 z3 x(y2-z2) y(z2-x2) z(x2-y2) xyz         0.0000                    1.82      Yb +0.98,-0.98
↑ z3 xz2 yz2 z(x2-y2) xyz x(x2-3y2) y(3x2-y2), ↓ z3 yz2 z(x2-y2) xyz x(x2-3y2) y(3x2-y2)  0.0000                    1.82      Yb +0.98,-0.98
↑ x3 y3 z3 x(y2-z2) y(z2-x2) z(x2-y2) xyz, ↓ x3 y3 z3 y(z2-x2) z(x2-y2) xyz               0.0000                    1.82      Yb +0.98,-0.98
↑ x3 y3 z3 x(y2-z2) y(z2-x2) z(x2-y2) xyz, ↓ x3 y3 z3 x(y2-z2) y(z2-x2) z(x2-y2)          0.0004                    1.82      Yb +0.98,+0.98
↑ x3 y3 z3 x(y2-z2) y(z2-x2) z(x2-y2) xyz, ↓ x3 y3 z3 x(y2-z2) y(z2-x2) xyz               0.0458                    1.78      Yb +0.99,+0.99
↑ x3 y3 z3 x(y2-z2) y(z2-x2) z(x2-y2) xyz, ↓ x3 y3 x(y2-z2) y(z2-x2) z(x2-y2) xyz         0.1990                    1.53      Yb +0.99,+0.99
↑ x3 y3 z3 x(y2-z2) y(z2-x2) z(x2-y2) xyz, ↓ y3 z3 x(y2-z2) y(z2-x2) z(x2-y2) xyz         0.2262                    1.48      Yb +0.99,+0.99

The routes to the ground state at that U, polymorph S31. Each is named for its start, which the run is free to leave. The fillings tried have the nominal charge's count of electrons, or one within an electron of it. Where none of them beat the state that the search began with, an element's lowest filling is that state's
route                          E (eV)         gap (eV)  moments (μB)
lowest of all                  -62198.73762   1.823     Yb +0.98,-0.98
each element's lowest filling  -62198.73685   1.82      Yb +0.98,+0.98
Our code's search              -62198.73762   1.823     Yb +0.98,-0.98
U-ramping                      not converged            none

Unlike fillings after relaxation of the cell and atoms in r²SCAN+U+D4, polymorph S31. The spin orders are calculated on filling 2
state      atoms  volume (Å³ an atom)  space group  E (eV)        gap (eV)  moments (μB)
filling 1  25     13.798               P1           -62200.01511  1.889     Yb +0.98,+0.98
filling 2  25     13.802               P1           -62200.01536  1.895     Yb +0.98,+0.98

The primitive cell to which the supercells and wavevectors below refer, and its spins, polymorph S31
a =   5.3027  -0.0023  -0.0169  (Å; length 5.303)
b =   0.1003   7.9635   0.0195  (Å; length 7.964)
c =   2.6110   0.5990   8.1641  (Å; length 8.592)
element  fractional position   moment (μB)
Yb       0.5599 0.5527 0.9129  +0.98
Yb       0.1781 0.2519 0.6973  +0.98

Collinear spin orders in r²SCAN+U, polymorph S31: the lowest 14 of 16, each against parallel spins in its own supercell (rows of the matrix on the primitive cell)
supercell    spins   above parallel (meV a primitive cell)  gap (eV)
110/020/001  uudd    -0.069                                 1.89
200/010/001  uudd    -0.068                                 1.89
101/010/002  uudd    -0.067                                 1.89
101/011/002  uudd    -0.067                                 1.89
100/020/001  uddu    -0.064                                 1.89
100/011/002  uddu    -0.064                                 1.89
100/010/003  ududdu  -0.064                                 1.89
100/010/001  ud      -0.063                                 1.89
100/010/002  uddu    -0.063                                 1.89
100/011/002  uudd    -0.001                                 1.88
100/020/001  uudd    -0.001                                 1.88
100/010/002  uudd    0.001                                  1.88
101/010/002  uddu    0.002                                  1.89
101/011/002  uddu    0.003                                  1.89

The order that is called the lowest from here on, polymorph S31
ud in 100/010/001
It lies 0.006 meV a primitive cell above uudd in 110/020/001, and is taken because a near-tie goes to the earlier supercell in a fixed list, and to parallel spins.

Heisenberg fit, E = −Σ J s·s′ over pairs of unit spins within 7.0 Å, polymorph S31: 16 orders, rms energy 0.049 meV, rms miss of an order that is left out 0.001 meV
pair   distance (Å)  pairs a cell  J (meV)  error (meV)
Yb–Yb  4.04–4.04     1             0.002    0.000
Yb–Yb  4.09–4.09     1             -0.034   0.000
Yb–Yb  5.30–5.30     2             -0.000   0.000
Yb–Yb  6.24–6.24     1             -0.000   0.000
Yb–Yb  6.36–6.36     1             -0.000   0.000
Yb–Yb  6.69–6.69     1             0.000    0.000

Our DFT code, HSE06, polymorph S31, the lowest order, run in supercell 100/010/002
Crystal: 50 atoms, lattice volume = 690.095 Å³
Magnetization: 0.0000 μB (234.0000 up, 234.0000 down)
Absolute magnetization: 4.1066 μB (∫|ρ↑−ρ↓|, with the PAW one-centre terms)
E sigma→0 (E₀):  -124222.444580 eV

Our DFT code, HSE06, polymorph S31, a rival (uddu in 100/010/002), run in supercell 100/010/002
Crystal: 50 atoms, lattice volume = 690.095 Å³
Magnetization: 0.0000 μB (234.0000 up, 234.0000 down)
Absolute magnetization: 4.1066 μB (∫|ρ↑−ρ↓|, with the PAW one-centre terms)
E sigma→0 (E₀):  -124222.444581 eV

That rival above the lowest order, polymorph S31. It is the closest among the orders that fit one supercell with the lowest, kept their moments before the hybrid and differ from it in the fitted pairs' alignments. The hybrid's difference is rounded to a hundredth of a meV
functional  meV a primitive cell
r²SCAN+U    0.000
HSE06       -0.000
other orders that lie below that rival in r²SCAN+U and weren't run in HSE06: 7, the nearest within 0.001 meV of the lowest

No Monte Carlo for polymorph S31, as the fit doesn't determine the couplings: the orders' rms energy is under a tenth of a meV
range of the orders' energies, a spin, over k_B (K): 0.422

The lowest order after its own relaxation in r²SCAN+U+D4, polymorph S31
state         atoms  volume (Å³ an atom)  space group  E (eV)        gap (eV)  moments (μB)
lowest order  25     13.802               P1           -62200.01542  1.898     Yb +0.98,-0.98



Our DFT code, the lowest of the runs with spin–orbit coupling, polymorph S31. Fully relativistic potentials give this energy a zero of its own.
r²SCAN+U gives a shell that isn't half full too little orbital moment, in an f shell by several times, so its orbital and total moments here are unreliable
Magnetization: |M| = 0.0025 μB,  M = (+0.0012, -0.0011, +0.0019) μB
E sigma→0 (E₀):  -62128.147235 eV
--- Hubbard shell moments (per corrected site; Tr N in electrons; μ in μ_B) ---
  shell 0 (Yb): Tr N=12.9834  μ_S=(+0.6298, -0.0003, +0.6298)  μ_L=(+0.4225, -0.0200, +0.4205)  μ=(+1.0524, -0.0203, +1.0502)
  shell 1 (Yb): Tr N=12.9809  μ_S=(-0.6299, -0.0006, -0.6292)  μ_L=(-0.4186, -0.0039, -0.4176)  μ=(-1.0485, -0.0045, -1.0468)

Our DFT code, high-frequency dielectric tensor by linear response in HSE06, polymorph S31, and the hybrid's share of exact exchange
  2.257   -0.008    0.004
 -0.007    2.263    0.005
  0.004    0.005    2.234
3 / trace = 3 / 6.754 = 0.444

On the structure relaxed in r2SCAN+EpsX+D4, polymorph S31 (25 atoms, P1, 13.706 Å³ an atom). The gaps are between the points of a coarse k-mesh, and so are upper limits
method and order                E (eV)        gap (eV)  net moment (μB)  moments (μB)
r2SCAN+EpsX+D4, lowest order    -62167.11573  9.138     0.0              Yb +1.00,-1.00
r2SCAN+EpsX+D4, parallel spins  -62167.11573  9.139     2.0              Yb +1.00,+1.00
HSE06+D4, lowest order          -62113.83198  3.894     0.0              Yb +0.99,-0.99

The lowest order's own cell after that relaxation, and its moments over 0.3 μB, polymorph S31
a =   5.2965  -0.0083  -0.0241  (Å; length 5.297)
b =   0.0911   7.8677   0.0484  (Å; length 7.868)
c =   2.5963   0.6185   8.2146  (Å; length 8.637)
element  fractional position   moment (μB)
Yb       0.5624 0.5566 0.9157  +1.00
Yb       0.1778 0.2543 0.7011  -1.00

### Limits

An order is the lowest only among the collinear ones that were tried, and on the one state of the open shells that they started from. Any temperature is for classical spins with fitted couplings. For an open f shell that isn't half filled, those leave out the shell's large anisotropy, and the temperature is no prediction.

## Charges and bonding of LaYb2Ge3F19 in polymorph S31

It is one ordered structure, in space group P1.

Bader's analysis divides space at the surfaces across which the electron density has no gradient, so that each nucleus has a basin. The basins were found in the density of all electrons, rebuilt from the projector-augmented waves, with the weights of Yu and Trinkle in critic2. The smooth valence density was then added up in them, since a grid can't resolve the cusps at the nuclei.

The cell has 25 atoms, and these vectors in Å, which fix the axes x, y and z and all fractional coordinates: a₁ = (5.2765, 0.0012, -0.0127); a₂ = (0.1052, 7.9723, 0.0186); a₃ = (2.6047, 0.6006, 8.0983). The density is that of r²SCAN+rVV10 in VASP at 600 eV, on a 5×3×3 mesh of k-points, and is tabulated on a grid of 80×120×128 points. A Hubbard U − J of 6.9 eV on the f shell of Yb is added, as calculated in VASP for this composition, chosen within the range tried to match HSE06's gap, and the structure is kept as it was relaxed, without a U and with the relaxation's own spins. The spins are in the lowest collinear order that was found for a cell of 25 atoms, with opposed sublattices.

```
       N       E                     dE             d eps       ncg     rms          rms(c)
DAV:   1    -0.276525278634E+03   -0.27653E+03   -0.33958E-04 24198   0.103E-01    0.226E-01
DAV:   2    -0.276525280537E+03   -0.19035E-05   -0.21842E-05 14148   0.297E-02    0.211E-01
DAV:   3    -0.276525280682E+03   -0.14439E-06   -0.39576E-06  9896   0.285E-02    0.125E-01
DAV:   4    -0.276525280457E+03    0.22491E-06   -0.12566E-06  9272   0.299E-02    0.558E-02
DAV:   5    -0.276525280989E+03   -0.53230E-06   -0.92201E-07  8800   0.212E-02
   1 F= -.27652528E+03 E0= -.27652528E+03  d E =-.366658E-50  mag=     0.0000
```

This is critic2's table, with the atoms in order of atomic number. Volumes are in bohr³, each of 0.14818 Å³. The last column has the valence electrons in each basin, and the columns cp, ncp and mult, which label the sites, aren't used. Nor are Pop and Lap, the sums of the whole density and its Laplacian, which the cusps spoil.

```
* Integrated atomic properties
# Integrable properties 1 to 4
# Id   cp   ncp   Name  Z   mult     Volume            Pop             Lap          electrons
  1    1    1      F    9   --   9.40423112E+01  9.70985406E+00  1.69144812E-01  7.74819889E+00
  2    2    2      F    9   --   9.26043747E+01  9.76691883E+00  3.66932635E-01  7.75456921E+00
  3    3    3      F    9   --   9.85770276E+01  9.66837837E+00  3.63791980E-01  7.74137636E+00
  4    4    4      F    9   --   8.69302057E+01  9.75367882E+00  7.29792061E-01  7.76496397E+00
  5    5    5      F    9   --   9.12345059E+01  9.79220495E+00 -4.57067551E-02  7.74418235E+00
  6    6    6      F    9   --   1.02076878E+02  9.98050398E+00  1.42251965E-01  7.76258405E+00
  7    7    7      F    9   --   9.46815592E+01  9.74401598E+00  1.14194541E-01  7.75361703E+00
  8    8    8      F    9   --   9.01708915E+01  9.87119119E+00 -2.90347008E-01  7.77533496E+00
  9    9    9      F    9   --   9.74442921E+01  9.69053412E+00  3.04176888E-01  7.75067932E+00
  10   10   10     F    9   --   9.59556529E+01  9.71638094E+00  4.42867062E-01  7.75392127E+00
  11   11   11     F    9   --   1.01254057E+02  9.71546891E+00 -2.73937228E-01  7.77753609E+00
  12   12   12     F    9   --   9.88962123E+01  9.73792976E+00 -4.53801543E-01  7.75249996E+00
  13   13   13     F    9   --   9.58340536E+01  9.74509078E+00  1.77959398E+00  7.77671432E+00
  14   14   14     F    9   --   9.47851451E+01  9.70797998E+00 -5.40662182E-02  7.75604013E+00
  15   15   15     F    9   --   9.66026365E+01  9.80027455E+00 -1.85921813E-01  7.74948923E+00
  16   16   16     F    9   --   9.08557798E+01  9.79831238E+00 -3.56440377E-01  7.77951647E+00
  17   17   17     F    9   --   9.72960252E+01  9.75296503E+00 -9.48429032E-01  7.74155830E+00
  18   18   18     F    9   --   1.06957409E+02  9.73362310E+00  3.64101333E+00  7.76684794E+00
  19   19   19     F    9   --   8.90576041E+01  9.68130395E+00 -1.84530292E-02  7.75068219E+00
  20   20   20     Ge   32  --   1.26906393E+02  3.16432506E+01  1.54508438E+00  1.24450810E+01
  21   21   21     Ge   32  --   3.68806377E+01  2.79199059E+01  1.94116809E-01  1.11764638E+01
  22   22   22     Ge   32  --   3.72078062E+01  2.78261787E+01  5.19082068E-01  1.11952254E+01
  23   23   23     La   57  --   1.26068160E+02  5.31918570E+01  1.83076421E-01  8.57614878E+00
  24   24   24     Yb   70  --   7.91143325E+01  6.74340839E+01 -2.05299448E+00  2.16133865E+01
  25   25   25     Yb   70  --   7.88457330E+01  6.55761321E+01 -5.81502145E+00  2.15933859E+01
------------------------------------------------------------------------------------------------
  Sum                            2.30027968E+03  4.58958018E+02  3.55893093E-12  2.34000003E+02
```

critic2 took 6.1 s, reading the grids included, with 16 threads (AMD EPYC).

The basins hold 234.000 of the cell's 234 valence electrons, and fill 340.87 of its 340.87 Å³. An atom's charge is the valence count that the calculation gives it, less the electrons N in its basin. Its radius is that of a sphere of the basin's volume.

The moments are sums of VASP's spin density in soft-edged spheres round the atoms, as large as can be without overlapping (radii Yb 0.96 Å). They miss the spin between the spheres, so they can lie below VASP's projected moments.

| Site | Atoms | Fractional position | Valence | N | Charge (e) | Volume (Å³) | Radius (Å) | Moment in a sphere (μB) |
| --- | --- | --- | --- | --- | --- | --- | --- | --- |
| La | 1 | 0.879 0.769 0.227 | 11 | 8.576 | +2.424 | 18.68 | 1.65 | 0.00 |
| Yb1 | 1 | 0.557 0.549 0.914 | 24 | 21.613 | +2.387 | 11.72 | 1.41 | +0.99 |
| Yb2 | 1 | 0.179 0.253 0.694 | 24 | 21.593 | +2.407 | 11.68 | 1.41 | -0.99 |
| Ge1 | 1 | 0.866 0.301 0.329 | 14 | 12.445 | +1.555 | 18.81 | 1.65 | 0.00 |
| Ge2 | 1 | 0.217 0.760 0.612 | 14 | 11.177 | +2.823 | 5.47 | 1.09 | 0.00 |
| Ge3 | 1 | 0.542 0.071 0.023 | 14 | 11.195 | +2.805 | 5.51 | 1.10 | 0.00 |
| F1 | 1 | 0.481 0.285 0.072 | 7 | 7.748 | -0.748 | 13.94 | 1.49 | 0.00 |
| F2 | 1 | 0.615 0.028 0.218 | 7 | 7.755 | -0.755 | 13.72 | 1.49 | 0.00 |
| F3 | 1 | 0.557 0.812 0.496 | 7 | 7.741 | -0.741 | 14.61 | 1.52 | 0.00 |
| F4 | 1 | 0.637 0.852 0.996 | 7 | 7.765 | -0.765 | 12.88 | 1.45 | 0.00 |
| F5 | 1 | 0.876 0.711 0.727 | 7 | 7.744 | -0.744 | 13.52 | 1.48 | 0.00 |
| F6 | 1 | 0.576 0.233 0.516 | 7 | 7.763 | -0.763 | 15.13 | 1.53 | 0.00 |
| F7 | 1 | 0.317 0.733 0.799 | 7 | 7.754 | -0.754 | 14.03 | 1.50 | 0.00 |
| F8 | 1 | 0.252 0.407 0.865 | 7 | 7.775 | -0.775 | 13.36 | 1.47 | 0.00 |
| F9 | 1 | 0.154 0.978 0.652 | 7 | 7.751 | -0.751 | 14.44 | 1.51 | 0.00 |
| F10 | 1 | 0.821 0.518 0.403 | 7 | 7.754 | -0.754 | 14.22 | 1.50 | 0.00 |
| F11 | 1 | 0.267 0.620 0.135 | 7 | 7.777 | -0.777 | 15.00 | 1.53 | 0.00 |
| F12 | 1 | 0.127 0.801 0.425 | 7 | 7.753 | -0.753 | 14.65 | 1.52 | 0.00 |
| F13 | 1 | 0.798 0.560 0.075 | 7 | 7.777 | -0.777 | 14.20 | 1.50 | 0.00 |
| F14 | 1 | 0.202 0.003 0.128 | 7 | 7.756 | -0.756 | 14.05 | 1.50 | 0.00 |
| F15 | 1 | 0.278 0.542 0.572 | 7 | 7.750 | -0.750 | 14.32 | 1.51 | 0.00 |
| F16 | 1 | 0.805 0.382 0.750 | 7 | 7.779 | -0.779 | 13.46 | 1.48 | 0.00 |
| F17 | 1 | 0.463 0.097 0.834 | 7 | 7.742 | -0.742 | 14.42 | 1.51 | 0.00 |
| F18 | 1 | 0.095 0.251 0.458 | 7 | 7.767 | -0.767 | 15.85 | 1.56 | 0.00 |
| F19 | 1 | 0.892 0.121 0.924 | 7 | 7.751 | -0.751 | 13.20 | 1.47 | 0.00 |

For an error bar the charges were found again in r²SCAN+U with lighter settings: 500 eV, a 2×2×1 mesh, a grid of 64×96×108 points and no rVV10.

```
* Integrated atomic properties
# Integrable properties 1 to 4
# Id   cp   ncp   Name  Z   mult     Volume            Pop             Lap          electrons
  1    1    1      F    9   --   9.39651609E+01  9.69155192E+00  5.07578290E-01  7.74725240E+00
  2    2    2      F    9   --   9.26283237E+01  9.65285759E+00  1.26732935E-01  7.75508014E+00
  3    3    3      F    9   --   9.84964522E+01  9.69184091E+00 -2.75186510E-01  7.74168989E+00
  4    4    4      F    9   --   8.66606698E+01  9.69146681E+00 -5.15839302E-01  7.76359227E+00
  5    5    5      F    9   --   9.12794476E+01  9.73676156E+00 -2.80261764E-01  7.74411471E+00
  6    6    6      F    9   --   1.02014566E+02  9.70565958E+00 -2.91929380E-01  7.76296488E+00
  7    7    7      F    9   --   9.47951329E+01  9.64164167E+00  6.34793805E+00  7.75482005E+00
  8    8    8      F    9   --   9.02002128E+01  9.78470541E+00 -2.48840842E-01  7.77662512E+00
  9    9    9      F    9   --   9.67261959E+01  9.77866115E+00  3.10231583E+00  7.74937124E+00
  10   10   10     F    9   --   9.58877992E+01  9.63536784E+00 -2.10258999E-01  7.75397653E+00
  11   11   11     F    9   --   1.01176663E+02  9.67543067E+00 -1.07181698E+00  7.77807148E+00
  12   12   12     F    9   --   9.92519224E+01  1.01395343E+01 -2.46557842E+00  7.75400484E+00
  13   13   13     F    9   --   9.58380945E+01  1.00161226E+01  1.18747521E+00  7.77737391E+00
  14   14   14     F    9   --   9.46086846E+01  9.77120541E+00  2.13367934E-01  7.75575323E+00
  15   15   15     F    9   --   9.63866073E+01  9.78856754E+00  1.42913993E+00  7.74860230E+00
  16   16   16     F    9   --   9.08183422E+01  9.68514527E+00  2.24356873E-02  7.77968590E+00
  17   17   17     F    9   --   9.76306838E+01  9.66780721E+00 -1.08654352E+00  7.74262113E+00
  18   18   18     F    9   --   1.07178237E+02  9.80111926E+00 -3.52288243E+00  7.76798156E+00
  19   19   19     F    9   --   8.90509146E+01  9.72039607E+00 -3.39148199E-01  7.75121017E+00
  20   20   20     Ge   32  --   1.26802761E+02  2.90023235E+01  1.96451950E-01  1.24437000E+01
  21   21   21     Ge   32  --   3.68521463E+01  4.46068481E+01 -6.57005698E+00  1.11774052E+01
  22   22   22     Ge   32  --   3.71688296E+01  2.78027982E+01  8.75200662E-01  1.11964924E+01
  23   23   23     La   57  --   1.26321764E+02  5.23084051E+01 -8.43843459E-01  8.57420102E+00
  24   24   24     Yb   70  --   7.93400691E+01  6.21648873E+01 -8.80317003E-01  2.16134937E+01
  25   25   25     Yb   70  --   7.89880140E+01  6.35147745E+01  4.55123961E+00  2.15897993E+01
  26    --   --    ??   --  --   2.11989507E-01  1.05936573E-04  4.26276909E-02  1.06605932E-04
------------------------------------------------------------------------------------------------
  Sum                            2.30027968E+03  4.64675986E+02  1.12918702E-12  2.33999990E+02
```

critic2 took 2.8 s, reading the grids included, with 16 threads (AMD EPYC).

Then they were found with those settings in the hybrid HSE06, with no U.

```
       N       E                     dE             d eps       ncg     rms          rms(c)
DAV:   1    -0.174756869839E+03   -0.17476E+03   -0.16090E+00  3192   0.971E+01    0.121E+01
DAV:   2    -0.174978707653E+03   -0.22184E+00   -0.21741E+00  3984   0.144E+01    0.233E+01
DAV:   3    -0.175021307418E+03   -0.42600E-01   -0.36582E-01  3744   0.118E+01    0.183E+01
DAV:   4    -0.175038065966E+03   -0.16759E-01   -0.15460E-01  4068   0.497E+00    0.140E+01
DAV:   5    -0.175044846631E+03   -0.67807E-02   -0.47141E-02  3616   0.432E+00    0.118E+01
DAV:   6    -0.175047117112E+03   -0.22705E-02   -0.99054E-03  2964   0.283E+00    0.889E+00
DAV:   7    -0.175048864460E+03   -0.17473E-02   -0.56780E-03  2384   0.256E+00    0.660E+00
DAV:   8    -0.175050005833E+03   -0.11414E-02   -0.22129E-03  1936   0.241E+00    0.495E+00
DAV:   9    -0.175051020971E+03   -0.10151E-02   -0.42274E-03  2244   0.223E+00    0.369E+00
DAV:  10    -0.175051568708E+03   -0.54774E-03   -0.20620E-03  1900   0.205E+00    0.279E+00
DAV:  11    -0.175052164288E+03   -0.59558E-03   -0.48162E-03  2164   0.184E+00    0.216E+00
DAV:  12    -0.175052375750E+03   -0.21146E-03   -0.22029E-03  1780   0.165E+00    0.168E+00
DAV:  13    -0.175052753047E+03   -0.37730E-03   -0.49338E-03  1936   0.144E+00    0.144E+00
DAV:  14    -0.175052959184E+03   -0.20614E-03   -0.33634E-03  1752   0.126E+00    0.123E+00
DAV:  15    -0.175053310790E+03   -0.35161E-03   -0.48074E-03  1688   0.106E+00    0.129E+00
DAV:  16    -0.175053549418E+03   -0.23863E-03   -0.36434E-03  1524   0.930E-01    0.116E+00
DAV:  17    -0.175054035795E+03   -0.48638E-03   -0.59958E-03  1780   0.785E-01    0.139E+00
DAV:  18    -0.175054367948E+03   -0.33215E-03   -0.41224E-03  1668   0.711E-01    0.127E+00
DAV:  19    -0.175054581230E+03   -0.21328E-03   -0.25956E-03  1548   0.586E-01    0.115E+00
DAV:  20    -0.175054680403E+03   -0.99173E-04   -0.12785E-03  1356   0.537E-01
   1 F= -.17505468E+03 E0= -.17505468E+03  d E =-.101427E-32  mag=     0.0000
```

```
* Integrated atomic properties
# Integrable properties 1 to 4
# Id   cp   ncp   Name  Z   mult     Volume            Pop             Lap          electrons
  1    1    1      F    9   --   9.40870387E+01  9.69872592E+00  5.46636061E-01  7.75462071E+00
  2    2    2      F    9   --   9.28456961E+01  9.66197266E+00  1.03229752E-01  7.76445102E+00
  3    3    3      F    9   --   9.86844146E+01  9.69920700E+00 -2.87333030E-01  7.74927604E+00
  4    4    4      F    9   --   8.67402082E+01  9.69826543E+00 -4.86147272E-01  7.77053946E+00
  5    5    5      F    9   --   9.13105725E+01  9.74256479E+00 -4.14376230E-01  7.74999287E+00
  6    6    6      F    9   --   1.02234988E+02  9.71722965E+00 -2.78107145E-01  7.77473923E+00
  7    7    7      F    9   --   9.49265740E+01  9.64778230E+00  5.08125200E+00  7.76101676E+00
  8    8    8      F    9   --   9.02895917E+01  9.79490361E+00 -2.41765347E-01  7.78626616E+00
  9    9    9      F    9   --   9.67408924E+01  9.78425496E+00  3.37266605E+00  7.75504902E+00
  10   10   10     F    9   --   9.62258534E+01  9.64905559E+00 -2.14834819E-01  7.76801883E+00
  11   11   11     F    9   --   1.01548591E+02  9.68921067E+00 -1.07926834E+00  7.79204161E+00
  12   12   12     F    9   --   9.93509267E+01  1.01461819E+01 -3.37525680E+00  7.76103606E+00
  13   13   13     F    9   --   9.60506816E+01  1.00305396E+01  1.25118626E+00  7.79207260E+00
  14   14   14     F    9   --   9.47858009E+01  9.77914194E+00  2.09729846E-01  7.76403528E+00
  15   15   15     F    9   --   9.65381604E+01  9.79429358E+00  1.49101590E+00  7.75447582E+00
  16   16   16     F    9   --   9.09529477E+01  9.69513015E+00 -1.63582067E-04  7.78923135E+00
  17   17   17     F    9   --   9.77589001E+01  9.67316306E+00 -1.06943428E+00  7.74816538E+00
  18   18   18     F    9   --   1.07428325E+02  9.81215067E+00 -3.40624356E+00  7.77917966E+00
  19   19   19     F    9   --   8.91204162E+01  9.72641538E+00 -3.31975038E-01  7.75727216E+00
  20   20   20     Ge   32  --   1.25969286E+02  2.89739475E+01  2.12040361E-01  1.24142671E+01
  21   21   21     Ge   32  --   3.65187276E+01  4.45892350E+01 -4.60917776E+00  1.11592227E+01
  22   22   22     Ge   32  --   3.68205838E+01  2.77845533E+01  8.47471843E-01  1.11771105E+01
  23   23   23     La   57  --   1.25302797E+02  5.22661092E+01 -8.75391728E-01  8.53120712E+00
  24   24   24     Yb   70  --   7.90415244E+01  6.21370497E+01 -9.07747467E-01  2.15832131E+01
  25   25   25     Yb   70  --   7.87550791E+01  6.34851351E+01  4.41055631E+00  2.15633760E+01
  26    --   --    ??   --  --   2.51106577E-01  1.12927846E-04  5.14380244E-02  1.13224237E-04
------------------------------------------------------------------------------------------------
  Sum                            2.30027968E+03  4.64676331E+02  4.06258360E-12  2.33999990E+02
```

The error bar is the root of the sum of the squares of the two changes in each element's mean. It covers the settings and the choice between these two functionals, and not the choice of how to divide space.

| Element | First run (e) | Lighter settings (e) | HSE06 (e) | ± |
| --- | --- | --- | --- | --- |
| La | +2.424 | +2.426 | +2.469 | 0.043 |
| Yb | +2.397 | +2.398 | +2.427 | 0.028 |
| Ge | +2.394 | +2.394 | +2.416 | 0.022 |
| F | -0.758 | -0.758 | -0.767 | 0.009 |

Hirshfeld's rule divides space otherwise. It shares the density at each point among the atoms in proportion to their free, neutral densities, and usually gives smaller charges. Here it was applied to the smooth valence density of the first run.

```
* Integrated atomic properties
# Integrable properties 1 to 4
# Id   cp   ncp   Name  Z   mult     Volume            Pop             Lap          electrons
  1    1    1      F    9   --   6.36406839E+01  9.14733475E+00 -2.18078802E+00  7.19623964E+00
  2    2    2      F    9   --   6.31113926E+01  9.20215904E+00 -2.27100613E+00  7.19864656E+00
  3    3    3      F    9   --   6.53276135E+01  9.11130663E+00 -2.24102937E+00  7.19355894E+00
  4    4    4      F    9   --   5.83966916E+01  9.16863182E+00 -2.33910441E+00  7.18900937E+00
  5    5    5      F    9   --   6.22105325E+01  9.23789396E+00 -2.19021654E+00  7.20020680E+00
  6    6    6      F    9   --   6.62692115E+01  9.44207935E+00 -2.17274413E+00  7.23133899E+00
  7    7    7      F    9   --   6.23111081E+01  9.17650133E+00 -2.23193479E+00  7.19561316E+00
  8    8    8      F    9   --   6.14462061E+01  9.39314575E+00 -1.98096441E+00  7.29857873E+00
  9    9    9      F    9   --   6.45965352E+01  9.14324711E+00 -2.13922288E+00  7.21353169E+00
  10   10   10     F    9   --   6.35458980E+01  9.15803779E+00 -2.27242615E+00  7.20215489E+00
  11   11   11     F    9   --   6.43298032E+01  9.21491669E+00 -2.14878243E+00  7.27665353E+00
  12   12   12     F    9   --   6.36255993E+01  9.16694734E+00 -2.29381067E+00  7.19085712E+00
  13   13   13     F    9   --   6.25144457E+01  9.24151163E+00 -2.16067059E+00  7.27287639E+00
  14   14   14     F    9   --   6.24156187E+01  9.13647242E+00 -2.30803360E+00  7.19351022E+00
  15   15   15     F    9   --   6.39700392E+01  9.24176725E+00 -2.16906868E+00  7.20126990E+00
  16   16   16     F    9   --   6.18641850E+01  9.31942905E+00 -1.98045575E+00  7.30184912E+00
  17   17   17     F    9   --   6.56268686E+01  9.19982354E+00 -2.13198036E+00  7.19925352E+00
  18   18   18     F    9   --   6.78350208E+01  9.19175806E+00 -2.14480352E+00  7.23243846E+00
  19   19   19     F    9   --   6.09239073E+01  9.12378257E+00 -2.20428694E+00  7.20288757E+00
  20   20   20     Ge   32  --   1.91539143E+02  3.27112611E+01  4.27022800E+00  1.34892318E+01
  21   21   21     Ge   32  --   1.29903129E+02  3.00701270E+01  7.72048157E+00  1.32656032E+01
  22   22   22     Ge   32  --   1.23383196E+02  2.99758186E+01  7.60106837E+00  1.32835041E+01
  23   23   23     La   57  --   2.71346071E+02  5.49932121E+01  8.36309191E+00  1.03884681E+01
  24   24   24     Yb   70  --   1.84329080E+02  6.90169033E+01  6.69536141E+00  2.31930666E+01
  25   25   25     Yb   70  --   1.95817702E+02  6.71739498E+01  6.91109810E+00  2.31896549E+01
------------------------------------------------------------------------------------------------
  Sum                            2.30027968E+03  4.58958018E+02  4.26378932E-11  2.34000003E+02
```

critic2 took 11.9 s, reading the grids included, with 16 threads (AMD EPYC).

| Element | Valence | Mean N | Hirshfeld charge (e) | Bader charge (e) |
| --- | --- | --- | --- | --- |
| La | 11 | 10.389 | +0.611 | +2.424 |
| Yb | 24 | 23.191 | +0.809 | +2.397 |
| Ge | 14 | 13.346 | +0.654 | +2.394 |
| F | 7 | 7.221 | -0.221 | -0.758 |

The nominal charges are oxidation states that were assumed with the composition, and not calculated, so they need not be this structure's. Against them the mean Bader charges are La +2.42 for +3 (81%), Yb +2.40 for +2 (120%), Ge +2.39 for +4 (60%) and F -0.76 for -1 (76%).

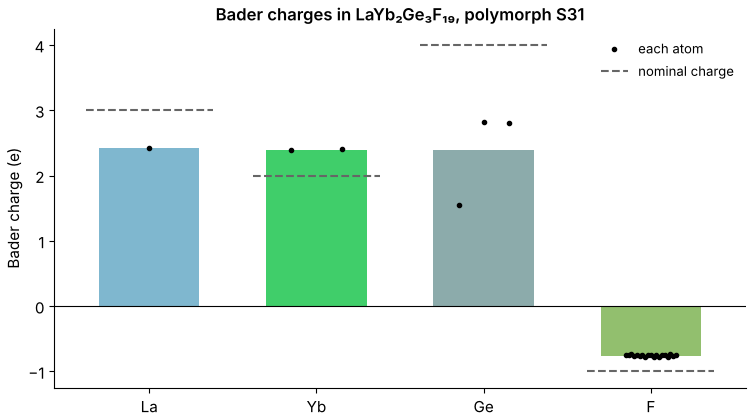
The Bader charge of each atom (dots) and each element's mean (bars), with the assumed nominal charges (dashed).

Neighbours are pairs with no third atom in the sphere that they span, and within 1.2 times either atom's nearest distance, with each distance scaled by the two covalent radii. A contact with under a fifth of the density of the densest one between the same elements is left out, as is one whose line dips twice. Along each pair's straight line the density of all electrons was interpolated, and its least value found. That lies close to the bond critical point of an unbent bond. It is low where closed shells touch, and higher where electrons are shared. Its place divides the distance into two radii.

| Pair | Distance (Å) | In the cell | Least density (e/Å³) | First radius (Å) | Second radius (Å) |
| --- | --- | --- | --- | --- | --- |
| Ge3–F17 | 1.782 | 1 | 0.909 | 0.86 | 0.93 |
| Ge3–F1 | 1.792 | 1 | 0.886 | 0.86 | 0.93 |
| Ge2–F15 | 1.798 | 1 | 0.875 | 0.86 | 0.93 |
| Ge2–F5 | 1.799 | 1 | 0.860 | 0.86 | 0.94 |
| Ge2–F12 | 1.803 | 1 | 0.853 | 0.87 | 0.94 |
| Ge2–F3 | 1.805 | 1 | 0.854 | 0.87 | 0.94 |
| Ge2–F9 | 1.805 | 1 | 0.845 | 0.87 | 0.94 |
| Ge3–F14 | 1.815 | 1 | 0.830 | 0.87 | 0.94 |
| Ge3–F19 | 1.816 | 1 | 0.828 | 0.87 | 0.94 |
| Ge3–F2 | 1.821 | 1 | 0.828 | 0.87 | 0.95 |
| Ge2–F7 | 1.822 | 1 | 0.816 | 0.87 | 0.95 |
| Ge3–F4 | 1.825 | 1 | 0.816 | 0.88 | 0.95 |
| Ge1–F10 | 1.875 | 1 | 0.718 | 0.90 | 0.98 |
| Ge1–F18 | 1.884 | 1 | 0.694 | 0.90 | 0.98 |
| Ge1–F6 | 1.894 | 1 | 0.677 | 0.91 | 0.98 |
| Yb2–F8 | 2.106 | 1 | 0.561 | 1.12 | 0.99 |
| Yb1–F13 | 2.139 | 1 | 0.515 | 1.13 | 1.01 |
| Yb1–F16 | 2.139 | 1 | 0.509 | 1.13 | 1.01 |
| Yb1–F8 | 2.141 | 1 | 0.510 | 1.13 | 1.01 |
| Yb1–F11 | 2.147 | 1 | 0.502 | 1.14 | 1.01 |
| Yb2–F16 | 2.155 | 1 | 0.488 | 1.14 | 1.01 |
| Yb2–F18 | 2.192 | 1 | 0.432 | 1.16 | 1.03 |
| Yb2–F6 | 2.193 | 1 | 0.434 | 1.16 | 1.03 |
| Yb2–F9 | 2.259 | 1 | 0.345 | 1.20 | 1.06 |
| Yb1–F5 | 2.266 | 1 | 0.339 | 1.20 | 1.07 |
| Yb2–F19 | 2.276 | 1 | 0.337 | 1.21 | 1.07 |
| Yb1–F7 | 2.281 | 1 | 0.335 | 1.21 | 1.07 |
| Yb1–F1 | 2.383 | 1 | 0.257 | 1.26 | 1.12 |
| Yb2–F17 | 2.453 | 1 | 0.210 | 1.30 | 1.15 |
| Yb2–F15 | 2.456 | 1 | 0.207 | 1.28 | 1.18 |
| Yb1–F4 | 2.632 | 1 | 0.129 | 1.37 | 1.26 |
| La–F11 | 2.304 | 1 | 0.459 | 1.27 | 1.04 |
| La–F13 | 2.306 | 1 | 0.458 | 1.27 | 1.04 |
| La–F10 | 2.369 | 1 | 0.389 | 1.30 | 1.07 |
| La–F3 | 2.447 | 1 | 0.310 | 1.35 | 1.10 |
| La–F12 | 2.458 | 1 | 0.296 | 1.35 | 1.11 |
| La–F14 | 2.468 | 1 | 0.292 | 1.36 | 1.11 |
| La–F2 | 2.488 | 1 | 0.295 | 1.37 | 1.12 |
| La–F4 | 2.699 | 1 | 0.176 | 1.48 | 1.21 |

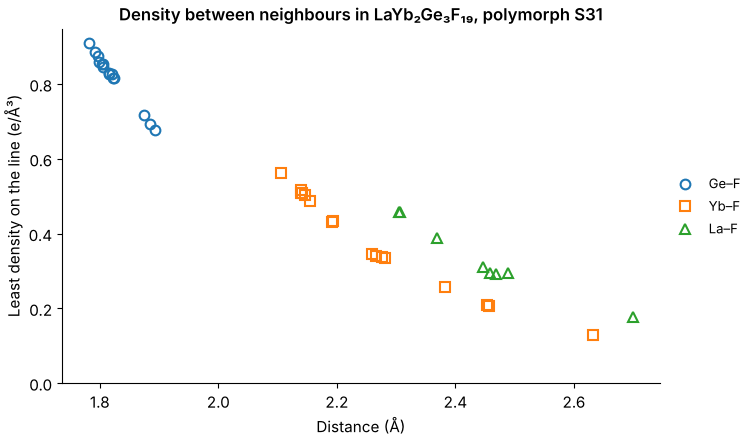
The least electron density on the straight line between each pair of neighbours, against their distance.

This is the density in e/Å³ along the densest contact of each pair of elements, against the share of the way from the first atom to the second.

| Share | Ge–F, 1.78 Å | Yb–F, 2.11 Å | La–F, 2.30 Å |
| --- | --- | --- | --- |
| 0.15 | 61 | 75.7 | 42.8 |
| 0.20 | 28.6 | 22.1 | 14.7 |
| 0.25 | 11.7 | 9.18 | 5.19 |
| 0.30 | 4.83 | 4.81 | 2.73 |
| 0.35 | 2.21 | 2.62 | 1.76 |
| 0.40 | 1.25 | 1.43 | 1.15 |
| 0.45 | 0.945 | 0.836 | 0.749 |
| 0.50 | 0.926 | 0.597 | 0.529 |
| 0.55 | 1.09 | 0.573 | 0.459 |
| 0.60 | 1.45 | 0.728 | 0.53 |
| 0.65 | 2.07 | 1.11 | 0.782 |
| 0.70 | 3.07 | 1.84 | 1.33 |
| 0.75 | 4.67 | 3.15 | 2.4 |
| 0.80 | 7.01 | 5.41 | 4.41 |
| 0.85 | 10 | 8.85 | 7.8 |

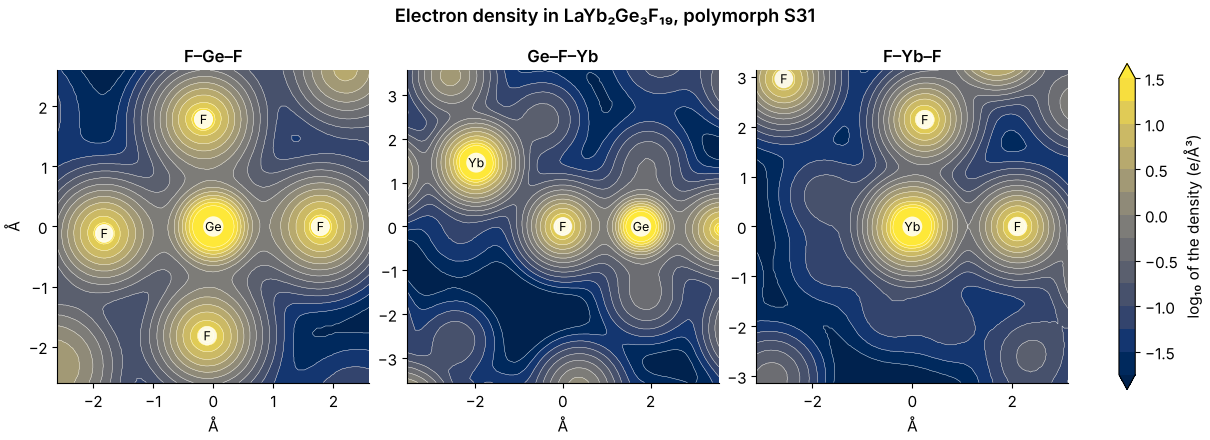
The density of all electrons in planes through F–Ge–F, Ge–F–Yb and F–Yb–F, with contours a quarter of a decade apart. Atoms within 0.35 Å of a plane are labelled.

The electron localisation function, ELF, is near 1 where electrons pair, 0.5 in a uniform gas, and near 0 between closed shells. It was found from the smooth valence orbitals, as the mean of the two spins', on a grid of 32×48×54 points, so it is only qualitative near a nucleus, and means nothing inside the cores. These are its values along the same lines.

| Share | Ge–F | Yb–F | La–F |
| --- | --- | --- | --- |
| 0.25 | 0.04 | 0.84 | 0.85 |
| 0.30 | 0.09 | 0.80 | 0.89 |
| 0.35 | 0.14 | 0.69 | 0.88 |
| 0.40 | 0.19 | 0.48 | 0.80 |
| 0.45 | 0.25 | 0.25 | 0.55 |
| 0.50 | 0.36 | 0.13 | 0.26 |
| 0.55 | 0.54 | 0.15 | 0.16 |
| 0.60 | 0.71 | 0.38 | 0.27 |
| 0.65 | 0.79 | 0.66 | 0.53 |
| 0.70 | 0.80 | 0.81 | 0.75 |
| 0.75 | 0.77 | 0.83 | 0.82 |

| Pair | Mean ELF where the density is least |
| --- | --- |
| Ge–F | 0.28 |
| Yb–F | 0.08 |
| La–F | 0.11 |

Its maxima above 0.6 that lie over 0.45 Å from every nucleus mark bonding pairs, lone pairs, or the closed outer shell of an anion or a cation. One this close to a heavy atom can lie inside its core. In a void with almost no density the function is unreliable. Those over 0.5 Å beyond the nearest atom's covalent radius aren't listed. This is the highest beside each site.

| Nearest site | ELF | Fractional position | Distance (Å) | Next nearest | Its distance (Å) |
| --- | --- | --- | --- | --- | --- |
| Ge1 | 0.94 | 0.938 0.271 0.167 | 1.36 | F2 | 2.52 |
| La | 0.92 | 0.938 0.792 0.130 | 0.80 | F13 | 2.13 |
| F1 | 0.86 | 0.500 0.292 0.130 | 0.53 | Ge3 | 2.02 |
| F17 | 0.86 | 0.500 0.042 0.796 | 0.57 | Ge3 | 2.05 |
| F7 | 0.86 | 0.375 0.792 0.796 | 0.56 | Ge2 | 2.02 |
| F19 | 0.86 | 0.938 0.062 0.944 | 0.56 | Ge3 | 1.99 |
| F15 | 0.86 | 0.375 0.542 0.519 | 0.57 | Ge2 | 2.03 |
| Yb2 | 0.86 | 0.219 0.312 0.667 | 0.53 | F15 | 1.94 |
| F2 | 0.86 | 0.594 0.083 0.259 | 0.57 | Ge3 | 2.12 |
| Yb1 | 0.86 | 0.531 0.500 0.963 | 0.54 | F1 | 1.87 |
| F3 | 0.86 | 0.625 0.812 0.537 | 0.57 | Ge2 | 2.09 |
| F5 | 0.86 | 0.812 0.771 0.741 | 0.58 | Ge2 | 2.09 |
| F12 | 0.86 | 0.188 0.854 0.389 | 0.55 | Ge2 | 2.04 |
| F14 | 0.86 | 0.125 0.042 0.111 | 0.55 | Ge3 | 2.11 |
| F10 | 0.86 | 0.750 0.521 0.463 | 0.54 | Ge1 | 2.15 |
| F4 | 0.86 | 0.719 0.854 0.944 | 0.51 | Ge3 | 2.02 |
| F9 | 0.86 | 0.094 0.000 0.611 | 0.56 | Ge2 | 2.01 |
| F18 | 0.85 | 0.188 0.229 0.407 | 0.58 | Ge1 | 2.06 |
| F6 | 0.85 | 0.562 0.167 0.519 | 0.54 | Ge1 | 2.13 |
| F13 | 0.85 | 0.844 0.500 0.093 | 0.57 | Yb1 | 2.46 |
| F8 | 0.85 | 0.188 0.458 0.852 | 0.55 | Yb2 | 2.21 |
| F11 | 0.85 | 0.312 0.625 0.185 | 0.56 | Yb1 | 2.40 |
| F16 | 0.85 | 0.750 0.375 0.704 | 0.56 | Yb1 | 2.33 |

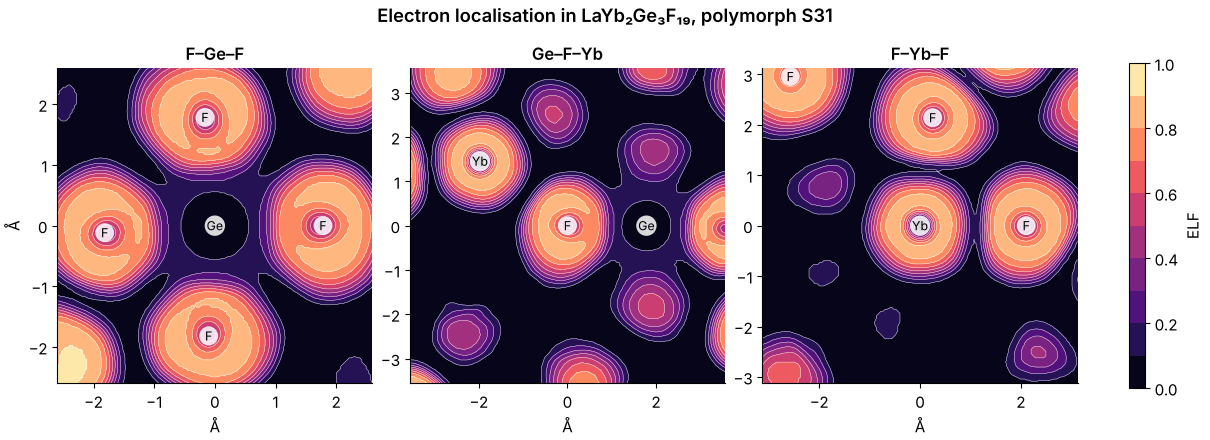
The electron localisation function of the valence electrons in planes through F–Ge–F, Ge–F–Yb and F–Yb–F. Atoms within 0.35 Å of a plane are labelled, and values inside their cores mean nothing. Any specks or ragged edges where the density is low are numerical noise.

VASP averages an electron's electrostatic energy in the smooth density over a small sphere round each nucleus. Between atoms of one element, a lower energy tends to bind the core electrons more tightly. It isn't a core level, which also feels exchange and correlation, and the true shape of the atom's own shells inside its sphere. So calculated core levels can split by more or less. These are VASP's values in eV, with the atoms in order of atomic number.

```
 average (electrostatic) potential at core
       1-120.6270       2-120.5907       3-120.6614       4-120.6826       5-120.7320
       6-120.1772       7-120.8082       8-119.5868       9-120.6406      10-120.1589
      11-119.6265      12-120.6294      13-119.6960      14-120.7559      15-120.3650
      16-119.5100      17-120.5394      18-120.1958      19-120.6802      20 -36.7339
      21 -38.6279      22 -38.6219      23-135.4879      24 -79.0665      25 -79.2545
```

| Site | Energy at the core (eV) | Below the element's mean (eV) | Madelung potential of the Bader charges (V) | Of the nominal charges (V) |
| --- | --- | --- | --- | --- |
| La | -135.488 | 0.00 | -20.08 | -24.14 |
| Yb1 | -79.067 | -0.09 | -22.08 | -24.51 |
| Yb2 | -79.254 | +0.09 | -23.17 | -24.51 |
| Ge1 | -36.734 | -1.26 | -16.83 | -31.00 |
| Ge2 | -38.628 | +0.63 | -29.42 | -42.07 |
| Ge3 | -38.622 | +0.63 | -27.96 | -38.90 |
| F1 | -120.627 | +0.28 | +10.93 | +15.49 |
| F2 | -120.591 | +0.24 | +10.98 | +18.22 |
| F3 | -120.661 | +0.31 | +9.65 | +13.73 |
| F4 | -120.683 | +0.33 | +11.01 | +12.99 |
| F5 | -120.732 | +0.38 | +10.17 | +10.44 |
| F6 | -120.177 | -0.17 | +7.03 | +13.30 |
| F7 | -120.808 | +0.46 | +10.47 | +10.42 |
| F8 | -119.587 | -0.76 | +9.47 | +6.20 |
| F9 | -120.641 | +0.29 | +9.71 | +11.28 |
| F10 | -120.159 | -0.19 | +7.04 | +15.30 |
| F11 | -119.626 | -0.72 | +8.92 | +10.00 |
| F12 | -120.629 | +0.28 | +9.81 | +14.37 |
| F13 | -119.696 | -0.65 | +9.40 | +10.42 |
| F14 | -120.756 | +0.41 | +11.19 | +17.01 |
| F15 | -120.365 | +0.01 | +9.23 | +11.21 |
| F16 | -119.510 | -0.84 | +8.75 | +5.60 |
| F17 | -120.539 | +0.19 | +9.89 | +11.08 |
| F18 | -120.196 | -0.15 | +7.25 | +14.59 |
| F19 | -120.680 | +0.33 | +11.04 | +12.92 |

The Madelung potentials are Ewald sums over point charges at the other nuclei. A higher one binds electrons more tightly, but it leaves out the atom's own charge and the shapes of its neighbours, so it need not follow small shifts. Their energy, E = ½ Σ qV, is -9.65 eV per atom with the Bader charges and -17.06 with the nominal ones.

## Thermal expansion and heat capacity of polymorph S31

The phonons here are calculated in the learned interatomic potential that was used for the structure search.

A harmonic crystal doesn't expand. A real one does because its frequencies change with strain, so that straining it can lower the phonons' free energy at the cost of some elastic energy. Two routes are taken. The first expands to first order about the static structure, which gives every direction. The second finds the least of the free energy over several volumes, which also gives the bulk modulus against temperature, but it keeps the static shape of the cell at each volume. Neither includes the change of frequency that the phonons' own amplitudes bring.

### Polymorph S31

The structure (P1, 25 atoms) was taken from DFT and relaxed again in the learned potential, since phonons need a structure at rest in the forces that are used. Its volume went from 13.635 to 13.864 Å³ per atom, a change of 1.7%, and the furthest that an atom moved within the cell was 0.178 Å. The conventional cell is then a = 5.322, b = 7.925 and c = 8.632 Å, with α = 85.4°, β = 72.8° and γ = 89.4°.

The force constants come from moving each of the 25 atoms of the primitive cell by ±0.02 Å along three axes, in a supercell of 2750 atoms whose shortest repeat is 36.3 Å. On a mesh of 12×8×8 wave vectors, which avoids Γ, the frequencies reach 20.63 THz and average 8.77 THz. The lowest is 0.10 THz, so none on this mesh is imaginary.

The softest interpolated modes were calculated again in supercells that hold their wave vectors, which are given in the conventional cell's reciprocal axes.

| q | Atoms in the supercell | Lowest mode as interpolated (THz) | Calculated directly (THz) |
| --- | --- | --- | --- |
| (−1/12, 1/12, −1/12) | 300 | 0.26i | 0.40 |
| (1/8, 0, 1/8) | 200 | 0.12i | 0.53 |

The mesh's modes are spread as follows, per atom of the crystal. Each mode is divided among the elements by their shares of its kinetic energy.

| Frequency (THz) | All | F | Ge | La | Yb |
| --- | --- | --- | --- | --- | --- |
| 0.00 to 0.69 | 0.0050 | 0.0017 | 0.0010 | 0.0006 | 0.0016 |
| 0.69 to 1.38 | 0.0456 | 0.0169 | 0.0091 | 0.0048 | 0.0147 |
| 1.38 to 2.06 | 0.1220 | 0.0463 | 0.0228 | 0.0155 | 0.0373 |
| 2.06 to 2.75 | 0.1743 | 0.0875 | 0.0295 | 0.0203 | 0.0370 |
| 2.75 to 3.44 | 0.1954 | 0.1194 | 0.0317 | 0.0137 | 0.0306 |
| 3.44 to 4.13 | 0.1739 | 0.1133 | 0.0245 | 0.0104 | 0.0256 |
| 4.13 to 4.81 | 0.1707 | 0.1136 | 0.0216 | 0.0123 | 0.0232 |
| 4.81 to 5.50 | 0.1631 | 0.1147 | 0.0174 | 0.0149 | 0.0160 |
| 5.50 to 6.19 | 0.1107 | 0.0885 | 0.0095 | 0.0067 | 0.0060 |
| 6.19 to 6.88 | 0.1598 | 0.1332 | 0.0134 | 0.0025 | 0.0107 |
| 6.88 to 7.56 | 0.1656 | 0.1410 | 0.0109 | 0.0024 | 0.0113 |
| 7.56 to 8.25 | 0.1260 | 0.1059 | 0.0054 | 0.0044 | 0.0104 |
| 8.25 to 8.94 | 0.0678 | 0.0602 | 0.0029 | 0.0017 | 0.0030 |
| 8.94 to 9.63 | 0.0918 | 0.0827 | 0.0038 | 0.0031 | 0.0022 |
| 9.63 to 10.31 | 0.1416 | 0.1233 | 0.0165 | 0.0008 | 0.0009 |
| 10.31 to 11.00 | 0.1700 | 0.1342 | 0.0321 | 0.0020 | 0.0017 |
| 11.00 to 11.69 | 0.1167 | 0.0890 | 0.0250 | 0.0015 | 0.0012 |
| 11.69 to 12.38 | 0.0614 | 0.0518 | 0.0079 | 0.0007 | 0.0009 |
| 12.38 to 13.06 | 0.0602 | 0.0551 | 0.0031 | 0.0004 | 0.0016 |
| 13.06 to 13.75 | 0.0715 | 0.0660 | 0.0041 | 0.0002 | 0.0012 |
| 13.75 to 14.44 | 0.1034 | 0.1003 | 0.0021 | 0.0001 | 0.0009 |
| 14.44 to 15.13 | 0.0641 | 0.0620 | 0.0013 | 0.0001 | 0.0005 |
| 15.13 to 15.81 | 0.0324 | 0.0306 | 0.0014 | 0.0001 | 0.0003 |
| 15.81 to 16.50 | 0.0413 | 0.0382 | 0.0027 | 0.0001 | 0.0003 |
| 16.50 to 17.19 | 0.0405 | 0.0357 | 0.0046 | 0.0001 | 0.0001 |
| 17.19 to 17.88 | 0.0443 | 0.0353 | 0.0089 | 0.0000 | 0.0001 |
| 17.88 to 18.56 | 0.0773 | 0.0596 | 0.0176 | 0.0000 | 0.0001 |
| 18.56 to 19.25 | 0.0463 | 0.0359 | 0.0101 | 0.0001 | 0.0001 |
| 19.25 to 19.94 | 0.0822 | 0.0717 | 0.0102 | 0.0001 | 0.0002 |
| 19.94 to 20.63 | 0.0753 | 0.0663 | 0.0087 | 0.0001 | 0.0002 |

#### Heat capacity and entropy

With x = hν/kT, a mode adds k·x²eˣ/(eˣ − 1)² to the heat capacity, k[x/(eˣ − 1) − ln(1 − e⁻ˣ)] to the entropy, and hν/2 + kT ln(1 − e⁻ˣ) to the free energy. These are averaged over the mesh, and given per atom. The mean square frequency is 105.49 THz², which corresponds to a Debye temperature of (h/k)·√(5⟨ν²⟩/3) = 636 K.

| T (K) | Free energy (meV) | Energy (meV) | Entropy (k) | Cv (k) | Cv (J/(g K)) |
| --- | --- | --- | --- | --- | --- |
| 0 | 54.43 | 54.43 | 0.0000 | 0.0000 | 0.0000 |
| 30 | 54.36 | 54.61 | 0.0955 | 0.2252 | 0.0440 |
| 40 | 54.24 | 54.87 | 0.1809 | 0.3775 | 0.0738 |
| 50 | 54.04 | 55.26 | 0.2819 | 0.5329 | 0.1041 |
| 75 | 53.13 | 56.81 | 0.5687 | 0.8999 | 0.1758 |
| 100 | 51.58 | 59.10 | 0.8727 | 1.2209 | 0.2385 |
| 125 | 49.37 | 62.04 | 1.1754 | 1.4946 | 0.2920 |
| 150 | 46.52 | 65.51 | 1.4689 | 1.7245 | 0.3369 |
| 200 | 39.00 | 73.74 | 2.0160 | 2.0738 | 0.4052 |
| 250 | 29.23 | 83.22 | 2.5060 | 2.3122 | 0.4518 |
| 300 | 17.48 | 93.56 | 2.9430 | 2.4761 | 0.4838 |
| 350 | 3.94 | 104.49 | 3.3338 | 2.5910 | 0.5062 |
| 400 | −11.20 | 115.84 | 3.6855 | 2.6735 | 0.5223 |
| 450 | −27.77 | 127.50 | 4.0040 | 2.7342 | 0.5342 |
| 500 | −45.66 | 139.38 | 4.2946 | 2.7799 | 0.5431 |
| 600 | −84.94 | 163.63 | 4.8074 | 2.8426 | 0.5554 |
| 700 | −128.31 | 188.31 | 5.2488 | 2.8822 | 0.5631 |
| 800 | −175.24 | 213.26 | 5.6355 | 2.9087 | 0.5683 |
| 900 | −225.31 | 238.41 | 5.9792 | 2.9273 | 0.5719 |
| 1000 | −278.19 | 263.70 | 6.2884 | 2.9407 | 0.5746 |

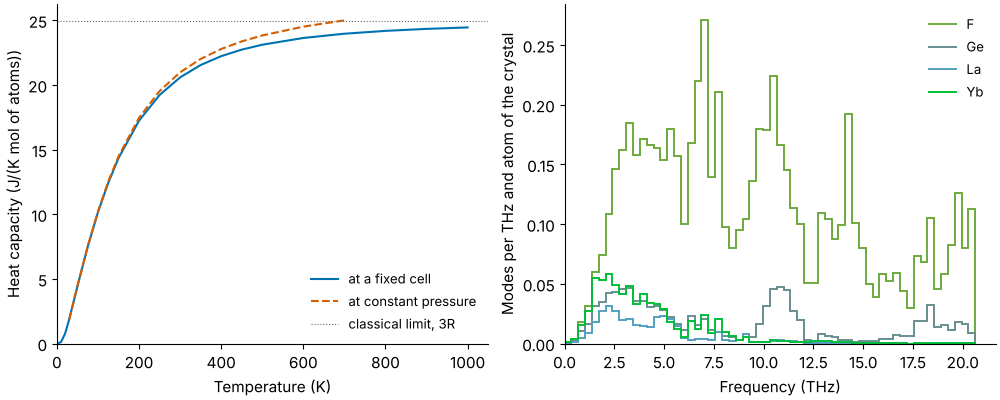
The lattice's heat capacity in S31 (left), and the density of the phonons from which it comes, divided among the elements by their shares of each mode's kinetic energy (right). The curve at constant pressure ends before the strain from warming passes 1.7% in the mean or 3% in one direction.

#### Stiffness

The cell was strained by ±0.6% in each of the six Voigt directions, with shears as engineering strains, and its atoms were relaxed each time. x, y and z are the Cartesian axes in which the conventional cell's unit vectors are a = (1.000, −0.002, −0.005), b = (0.012, 1.000, 0.006), c = (0.301, 0.072, 0.951). Stresses are in GPa, and positive in tension.

| Strain | xx | yy | zz | yz | xz | xy | Energy (meV/atom) | Largest shift (Å) |
| --- | --- | --- | --- | --- | --- | --- | --- | --- |
| +xx | 0.276 | 0.139 | 0.070 | −0.009 | 0.049 | 0.049 | 0.072 | 0.029 |
| −xx | −0.289 | −0.137 | −0.086 | 0.010 | −0.053 | −0.042 | 0.075 | 0.029 |
| +yy | 0.136 | 0.534 | 0.173 | −0.030 | 0.040 | −0.019 | 0.141 | 0.019 |
| −yy | −0.139 | −0.591 | −0.181 | 0.033 | −0.040 | 0.011 | 0.151 | 0.017 |
| +zz | 0.068 | 0.176 | 0.220 | −0.023 | 0.031 | 0.016 | 0.058 | 0.030 |
| −zz | −0.087 | −0.178 | −0.242 | 0.026 | −0.037 | −0.009 | 0.062 | 0.030 |
| +yz | −0.010 | −0.035 | −0.026 | 0.170 | −0.003 | −0.004 | 0.048 | 0.008 |
| −yz | 0.009 | 0.029 | 0.024 | −0.168 | 0.002 | 0.004 | 0.048 | 0.009 |
| +xz | 0.048 | 0.039 | 0.031 | −0.004 | 0.250 | 0.018 | 0.069 | 0.017 |
| −xz | −0.054 | −0.041 | −0.038 | 0.002 | −0.252 | −0.016 | 0.069 | 0.017 |
| +xy | 0.043 | −0.016 | 0.010 | −0.003 | 0.017 | 0.202 | 0.056 | 0.014 |
| −xy | −0.047 | 0.014 | −0.013 | 0.005 | −0.018 | −0.201 | 0.056 | 0.014 |

Each column of the stiffness is the difference between two such stresses over 0.012. So C₁₁ = (0.276 − (−0.289))/0.012 = 47.1 GPa. Making the matrix symmetric and giving it the relaxed structure's symmetry changes no entry by more than 0.1 GPa.

| C (GPa) | xx | yy | zz | yz | xz | xy |
| --- | --- | --- | --- | --- | --- | --- |
| xx | 47.1 | 22.9 | 12.9 | −1.6 | 8.5 | 7.5 |
| yy | 22.9 | 93.8 | 29.5 | −5.3 | 6.7 | −2.5 |
| zz | 12.9 | 29.5 | 38.5 | −4.1 | 5.7 | 2.0 |
| yz | −1.6 | −5.3 | −4.1 | 28.1 | −0.5 | −0.7 |
| xz | 8.5 | 6.7 | 5.7 | −0.5 | 41.9 | 2.9 |
| xy | 7.5 | −2.5 | 2.0 | −0.7 | 2.9 | 33.6 |

Its least eigenvalue is 24.1 GPa, so it resists every strain. Its inverse is the compliance S, and one over the sum of S's upper left nine entries is the static bulk modulus under even pressure, 25.7 GPa.

#### Grüneisen parameters

The force constants were calculated again in each of the twelve strained cells. A mode with eigenvector e and angular frequency ω then has γᵢ = −⟨e|∂D/∂εᵢ|e⟩/(2ω²) = −∂ln ω/∂εᵢ, where D is the dynamical matrix, and its volume parameter is the mean of γ along x, y and z. The optical modes at Γ are these. Modes within 0.005 THz share their mean. No separate long-range electric term is added to the phonons, so the splitting of longitudinal from transverse optical modes is missing at Γ and rough near it.

| Mode | THz | Mostly | γ xx | γ yy | γ zz | γ volume |
| --- | --- | --- | --- | --- | --- | --- |
| 4 | 1.68 | F 56% | 7.34 | 8.36 | 7.16 | 7.62 |
| 5 | 1.93 | F 39% | 5.80 | 0.41 | 5.54 | 3.92 |
| 6 | 2.19 | F 66% | 1.30 | 0.32 | 2.29 | 1.30 |
| 7 | 2.28 | F 76% | 4.29 | 1.61 | 2.56 | 2.82 |
| 8 | 2.44 | F 44% | 0.83 | 1.41 | 1.10 | 1.11 |
| 9 | 2.56 | F 71% | 0.42 | 0.26 | 0.67 | 0.45 |
| 10 | 2.75 | F 61% | 1.91 | 2.68 | 1.11 | 1.90 |
| 11 | 2.93 | F 53% | 3.13 | 3.07 | 2.19 | 2.80 |
| 12 | 3.01 | F 49% | 1.03 | 1.13 | 1.27 | 1.14 |
| 13 | 3.04 | F 75% | 0.31 | −0.40 | 1.52 | 0.48 |
| 14 | 3.16 | F 67% | 0.47 | 2.15 | 0.48 | 1.03 |
| 15 | 3.47 | F 58% | 1.56 | 0.48 | 2.19 | 1.41 |
| 16 | 3.66 | F 56% | 1.75 | 1.55 | 2.19 | 1.83 |
| 17 | 3.96 | F 60% | 0.32 | 0.43 | 0.98 | 0.58 |
| 18 | 4.01 | F 49% | 0.34 | 1.58 | 0.82 | 0.92 |
| 19 | 4.21 | F 71% | 1.11 | 2.00 | 1.33 | 1.48 |
| 20 | 4.24 | F 64% | 1.19 | 1.50 | 1.46 | 1.38 |
| 21 | 4.46 | F 64% | 0.40 | 0.71 | 0.61 | 0.57 |
| 22 | 4.80 | F 75% | −0.02 | 0.90 | 0.85 | 0.58 |
| 23 | 4.88 | F 45% | −0.03 | 0.39 | 0.29 | 0.21 |
| 24 | 5.08 | F 71% | 1.48 | 1.74 | 1.11 | 1.44 |
| 25 | 5.14 | F 74% | 0.98 | 1.24 | 0.68 | 0.97 |
| 26 | 5.23 | F 61% | 0.33 | 0.76 | 0.31 | 0.46 |
| 27 | 5.71 | F 81% | 0.14 | 1.33 | 0.57 | 0.68 |
| 28 | 5.81 | F 93% | 0.18 | 0.54 | 0.23 | 0.32 |
| 29 | 5.88 | F 70% | 1.09 | 1.15 | 0.28 | 0.84 |
| 30 | 6.30 | F 68% | 1.36 | 0.97 | 0.78 | 1.04 |
| 31 | 6.51 | F 89% | 0.95 | 1.11 | 0.22 | 0.76 |
| 32 | 6.55 | F 93% | 0.34 | 0.69 | 0.62 | 0.55 |
| 33 | 6.81 | F 88% | 0.69 | 1.12 | 0.67 | 0.83 |
| 34 | 6.89 | F 92% | 0.29 | 0.61 | 0.64 | 0.51 |
| 35 | 7.03 | F 70% | 0.85 | 0.75 | 0.39 | 0.66 |
| 36 | 7.18 | F 91% | 0.94 | 1.21 | 0.43 | 0.86 |
| 37 | 7.34 | F 75% | 1.11 | 0.64 | 0.40 | 0.72 |
| 38 | 7.45 | F 78% | 1.21 | 0.66 | 0.89 | 0.92 |
| 39 | 7.71 | F 93% | 0.30 | 0.72 | 0.46 | 0.50 |
| 40 | 7.96 | F 85% | 2.13 | 0.52 | 0.38 | 1.01 |
| 41 | 8.24 | F 90% | 1.09 | 0.75 | 0.43 | 0.76 |
| 42 | 8.61 | F 93% | 0.62 | 0.77 | 0.40 | 0.60 |
| 43 | 9.03 | F 84% | 1.50 | 1.13 | 0.55 | 1.06 |
| 44 | 9.62 | F 95% | 0.48 | 0.55 | 0.26 | 0.43 |
| 45 | 9.74 | F 96% | 0.79 | 0.38 | 0.45 | 0.54 |
| 46 | 9.92 | F 86% | 0.14 | 0.38 | 0.26 | 0.26 |
| 47 | 10.14 | F 72% | 0.43 | 0.36 | 0.30 | 0.36 |
| 48 | 10.21 | F 84% | 0.15 | 0.61 | 0.31 | 0.35 |
| 49 | 10.36 | F 78% | 0.29 | 0.46 | 0.41 | 0.39 |
| 50 | 10.44 | F 83% | 0.38 | 0.61 | 0.40 | 0.47 |
| 51 | 10.63 | F 74% | 0.24 | 0.73 | 0.40 | 0.46 |
| 52 | 10.79 | F 72% | 0.24 | 0.34 | 0.12 | 0.23 |
| 53 | 10.90 | F 75% | 0.35 | 0.44 | 0.04 | 0.28 |
| 54 | 11.18 | F 83% | 0.12 | 0.42 | 0.18 | 0.24 |
| 55 | 11.40 | F 83% | 0.47 | 0.49 | 0.32 | 0.43 |
| 56 | 11.82 | F 85% | 0.31 | 0.55 | 0.49 | 0.45 |
| 57 | 11.95 | F 89% | 0.32 | 0.47 | 0.62 | 0.47 |
| 58 | 12.85 | F 89% | −0.05 | 0.55 | −0.32 | 0.06 |
| 59 | 13.03 | F 93% | −0.01 | 0.40 | 0.11 | 0.17 |
| 60 | 13.40 | F 92% | 0.35 | 0.35 | 0.27 | 0.32 |
| 61 | 13.94 | F 96% | 0.46 | 0.40 | 0.28 | 0.38 |
| 62 | 14.12 | F 97% | 0.42 | 0.73 | 0.63 | 0.59 |
| 63 | 14.27 | F 98% | 0.16 | 0.49 | 0.36 | 0.34 |
| 64 | 14.57 | F 98% | 0.42 | 0.60 | 0.59 | 0.54 |
| 65 | 15.28 | F 95% | 0.18 | 0.73 | 0.04 | 0.31 |
| 66 | 16.31 | F 91% | 0.18 | 0.47 | 0.00 | 0.22 |
| 67 | 16.90 | F 86% | 0.46 | 0.53 | 0.06 | 0.35 |
| 68 | 17.72 | F 80% | 0.22 | 0.63 | 0.55 | 0.47 |
| 69 | 17.95 | F 81% | 0.41 | 0.51 | 0.53 | 0.48 |
| 70 | 18.45 | F 75% | −0.03 | 0.63 | 0.13 | 0.25 |
| 71 | 18.74 | F 75% | −0.20 | 0.46 | −0.20 | 0.02 |
| 72 | 19.17 | F 83% | 0.17 | 0.62 | 0.18 | 0.32 |
| 73 | 19.44 | F 85% | 0.22 | 0.52 | 0.12 | 0.29 |
| 74 | 19.82 | F 89% | 0.21 | 0.50 | 0.08 | 0.26 |
| 75 | 20.35 | F 99% | 0.10 | 0.84 | 0.25 | 0.40 |

Over the whole mesh, with the branches numbered by frequency at each wave vector:

| Branch | Range (THz) | Mean γ | Its standard deviation | Heat capacity at 300 K (k) | Mostly |
| --- | --- | --- | --- | --- | --- |
| 1 | 0.10 to 1.68 | 2.76 | 2.39 | 0.994 | F 35% |
| 2 | 0.27 to 1.86 | 1.96 | 1.62 | 0.996 | F 36% |
| 3 | 0.48 to 1.99 | 2.23 | 1.45 | 0.994 | Yb 38% |
| 4 | 1.46 to 2.22 | 2.44 | 1.23 | 0.992 | F 41% |
| 5 | 1.71 to 2.38 | 2.12 | 1.27 | 0.991 | F 42% |
| 6 | 1.94 to 2.56 | 1.72 | 0.95 | 0.989 | F 46% |
| 7 | 2.21 to 2.67 | 1.48 | 0.86 | 0.988 | F 51% |
| 8 | 2.33 to 2.83 | 1.36 | 0.70 | 0.986 | F 55% |
| 9 | 2.45 to 2.97 | 1.13 | 0.55 | 0.984 | F 59% |
| 10 | 2.62 to 3.16 | 1.05 | 0.48 | 0.982 | F 61% |
| 11 | 2.75 to 3.28 | 0.96 | 0.44 | 0.981 | F 62% |
| 12 | 2.90 to 3.37 | 1.16 | 0.45 | 0.979 | F 62% |
| 13 | 3.04 to 3.52 | 0.99 | 0.35 | 0.977 | F 64% |
| 14 | 3.17 to 3.66 | 0.99 | 0.32 | 0.975 | F 64% |
| 15 | 3.35 to 3.83 | 1.13 | 0.25 | 0.973 | F 66% |
| 16 | 3.53 to 3.94 | 1.24 | 0.30 | 0.971 | F 64% |
| 17 | 3.71 to 4.04 | 1.10 | 0.26 | 0.968 | F 60% |
| 18 | 3.89 to 4.23 | 1.16 | 0.29 | 0.966 | F 69% |
| 19 | 4.12 to 4.37 | 1.03 | 0.25 | 0.963 | F 68% |
| 20 | 4.25 to 4.52 | 0.97 | 0.34 | 0.960 | F 69% |
| 21 | 4.41 to 4.71 | 0.79 | 0.21 | 0.957 | F 67% |
| 22 | 4.59 to 4.87 | 0.66 | 0.24 | 0.954 | F 64% |
| 23 | 4.70 to 5.06 | 0.74 | 0.25 | 0.951 | F 62% |
| 24 | 4.89 to 5.16 | 0.68 | 0.22 | 0.948 | F 67% |
| 25 | 5.07 to 5.41 | 0.84 | 0.25 | 0.944 | F 73% |
| 26 | 5.25 to 5.58 | 0.94 | 0.30 | 0.940 | F 77% |
| 27 | 5.43 to 5.71 | 0.79 | 0.22 | 0.937 | F 75% |
| 28 | 5.69 to 5.86 | 0.50 | 0.11 | 0.932 | F 81% |
| 29 | 5.90 to 6.14 | 0.56 | 0.15 | 0.926 | F 83% |
| 30 | 6.18 to 6.40 | 0.82 | 0.23 | 0.920 | F 76% |
| 31 | 6.36 to 6.58 | 0.72 | 0.15 | 0.915 | F 81% |
| 32 | 6.55 to 6.79 | 0.74 | 0.08 | 0.910 | F 88% |
| 33 | 6.70 to 6.93 | 0.69 | 0.10 | 0.906 | F 87% |
| 34 | 6.84 to 7.08 | 0.66 | 0.10 | 0.903 | F 86% |
| 35 | 6.93 to 7.17 | 0.75 | 0.15 | 0.900 | F 81% |
| 36 | 7.09 to 7.34 | 0.78 | 0.12 | 0.897 | F 88% |
| 37 | 7.14 to 7.44 | 0.74 | 0.14 | 0.893 | F 86% |
| 38 | 7.47 to 7.73 | 0.77 | 0.14 | 0.885 | F 82% |
| 39 | 7.66 to 7.88 | 0.76 | 0.20 | 0.881 | F 85% |
| 40 | 7.81 to 8.07 | 0.80 | 0.15 | 0.876 | F 85% |
| 41 | 8.19 to 8.38 | 0.79 | 0.04 | 0.866 | F 84% |
| 42 | 8.57 to 8.73 | 0.60 | 0.05 | 0.855 | F 91% |
| 43 | 8.97 to 9.24 | 1.05 | 0.05 | 0.842 | F 84% |
| 44 | 9.25 to 9.66 | 0.58 | 0.10 | 0.829 | F 95% |
| 45 | 9.47 to 9.77 | 0.50 | 0.04 | 0.823 | F 95% |
| 46 | 9.75 to 9.97 | 0.38 | 0.06 | 0.816 | F 87% |
| 47 | 10.06 to 10.23 | 0.29 | 0.05 | 0.806 | F 86% |
| 48 | 10.20 to 10.39 | 0.40 | 0.07 | 0.802 | F 81% |
| 49 | 10.32 to 10.47 | 0.41 | 0.08 | 0.798 | F 83% |
| 50 | 10.42 to 10.64 | 0.41 | 0.10 | 0.794 | F 81% |
| 51 | 10.58 to 10.78 | 0.38 | 0.09 | 0.788 | F 78% |
| 52 | 10.74 to 11.02 | 0.31 | 0.08 | 0.781 | F 74% |
| 53 | 10.90 to 11.18 | 0.32 | 0.06 | 0.775 | F 72% |
| 54 | 11.14 to 11.42 | 0.32 | 0.05 | 0.768 | F 77% |
| 55 | 11.37 to 11.62 | 0.38 | 0.03 | 0.759 | F 79% |
| 56 | 11.81 to 11.93 | 0.35 | 0.06 | 0.747 | F 81% |
| 57 | 11.96 to 12.60 | 0.39 | 0.05 | 0.730 | F 92% |
| 58 | 12.83 to 13.04 | 0.12 | 0.06 | 0.708 | F 90% |
| 59 | 13.03 to 13.36 | 0.27 | 0.07 | 0.697 | F 93% |
| 60 | 13.40 to 13.88 | 0.26 | 0.07 | 0.682 | F 92% |
| 61 | 13.89 to 14.19 | 0.45 | 0.06 | 0.667 | F 97% |
| 62 | 14.08 to 14.48 | 0.43 | 0.07 | 0.661 | F 97% |
| 63 | 14.22 to 14.74 | 0.43 | 0.07 | 0.652 | F 98% |
| 64 | 14.53 to 15.38 | 0.38 | 0.07 | 0.636 | F 96% |
| 65 | 14.78 to 16.31 | 0.31 | 0.06 | 0.612 | F 94% |
| 66 | 15.66 to 16.81 | 0.24 | 0.05 | 0.587 | F 92% |
| 67 | 16.62 to 17.59 | 0.21 | 0.07 | 0.561 | F 87% |
| 68 | 17.49 to 17.95 | 0.50 | 0.05 | 0.536 | F 79% |
| 69 | 17.91 to 18.44 | 0.41 | 0.09 | 0.518 | F 78% |
| 70 | 18.39 to 18.68 | 0.30 | 0.06 | 0.506 | F 76% |
| 71 | 18.61 to 19.36 | 0.22 | 0.06 | 0.489 | F 78% |
| 72 | 19.12 to 19.71 | 0.23 | 0.07 | 0.471 | F 88% |
| 73 | 19.43 to 20.15 | 0.25 | 0.03 | 0.462 | F 86% |
| 74 | 19.76 to 20.38 | 0.26 | 0.06 | 0.452 | F 82% |
| 75 | 20.25 to 20.63 | 0.46 | 0.04 | 0.442 | F 93% |

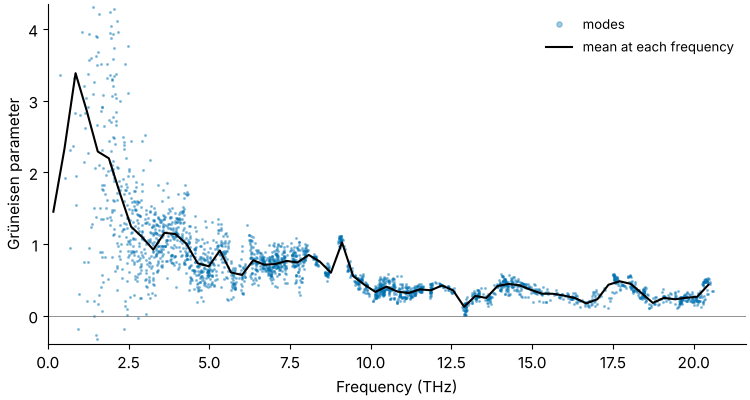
The volume Grüneisen parameters of 2,500 modes of S31 picked at random from the mesh, of which 22 lie outside the plot. A positive one softens as the crystal swells. Modes with a negative one hold 0.3% of the heat capacity at 300 K.

#### Expansion to first order

Warming at a fixed cell builds up a thermal pressure, positive in compression, whose slope with temperature is Σ c·γᵢ/V over the modes, where c is a mode's heat capacity. Letting the cell yield turns that into α = S·Σ c·γ/V. At 300 K, Cv = 2.4761 k per atom and V = 13.864 Å³ per atom, so Cv/V = 2.4657 MPa/K.

| Direction | γ, weighted by heat capacity | Thermal pressure's slope (MPa/K) | α (10⁻⁶/K) |
| --- | --- | --- | --- |
| xx | 0.865 | 2.134 | 38.29 |
| yy | 0.910 | 2.245 | 4.00 |
| zz | 0.728 | 1.795 | 31.66 |
| yz | −0.136 | −0.334 | −4.89 |
| xz | 0.140 | 0.346 | −3.13 |
| xy | −0.139 | −0.344 | −20.22 |

The first three add up to a volume coefficient of 74.0×10⁻⁶/K, and the shears are engineering strains. The tensor's principal values are 1.0, 31.8, 41.1×10⁻⁶/K. Zero-point motion alone swells the static cell by 1.02% in volume. The heat capacity at constant pressure adds T·V·α·C·α, which is 0.0467 k per atom at 300 K.

| T (K) | γ = αBV/Cv | α along a (10⁻⁶/K) | along b | along c | α volume | Volume over the static one (%) | Cp (J/(K mol of atoms)) |
| --- | --- | --- | --- | --- | --- | --- | --- |
| 30 | 1.861 | 8.69 | −1.13 | 8.72 | 16.26 | 1.041 | 1.874 |
| 40 | 1.624 | 12.75 | −1.40 | 12.38 | 23.79 | 1.061 | 3.145 |
| 50 | 1.464 | 16.16 | −1.44 | 15.38 | 30.28 | 1.088 | 4.443 |
| 75 | 1.224 | 22.67 | −1.00 | 20.54 | 42.73 | 1.180 | 7.516 |
| 100 | 1.085 | 27.26 | −0.31 | 23.65 | 51.40 | 1.299 | 10.215 |
| 125 | 0.993 | 30.52 | 0.41 | 25.69 | 57.61 | 1.435 | 12.526 |
| 150 | 0.929 | 32.84 | 1.08 | 27.10 | 62.15 | 1.585 | 14.476 |
| 200 | 0.846 | 35.74 | 2.23 | 28.86 | 68.12 | 1.912 | 17.462 |
| 250 | 0.799 | 37.37 | 3.10 | 29.85 | 71.69 | 2.263 | 19.529 |
| 300 | 0.770 | 38.34 | 3.74 | 30.46 | 73.96 | 2.627 | 20.975 |
| 350 | 0.750 | 38.97 | 4.21 | 30.85 | 75.46 | 3.001 | 22.014 |
| 400 | 0.737 | 39.39 | 4.56 | 31.11 | 76.51 | 3.381 | 22.783 |
| 450 | 0.728 | 39.68 | 4.81 | 31.30 | 77.26 | 3.766 | 23.369 |
| 500 | 0.721 | 39.90 | 5.01 | 31.44 | 77.82 | 4.153 | 23.830 |
| 600 | 0.712 | 40.18 | 5.28 | 31.62 | 78.56 | 4.936 | 24.512 |
| 700 | 0.707 | 40.36 | 5.46 | 31.73 | 79.03 | 5.724 | 25.000 |

Under 30 K the mesh is too coarse for the few modes that count. By 800 K the strain from warming has passed 1.7% in the mean or 3% in one direction, and a theory of first order gives no value.

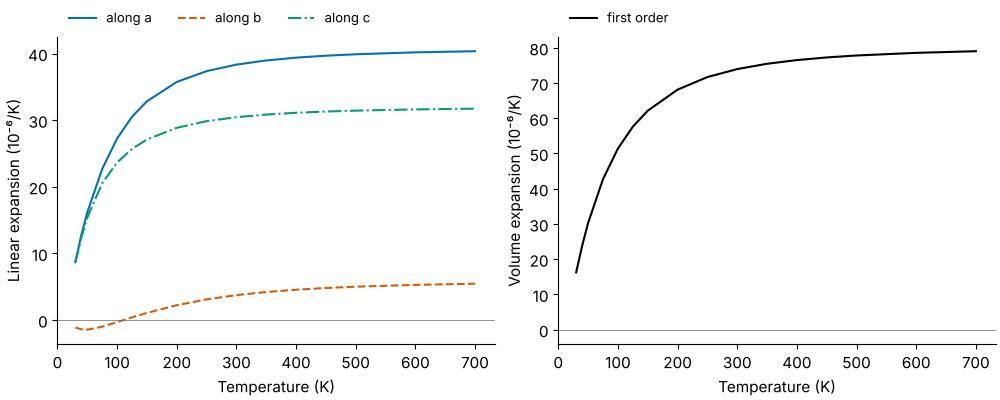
The coefficients of thermal expansion of S31, along the conventional cell's axes to first order (left) and of its volume (right). The first-order curves end before the strain from warming passes 1.7% in the mean or 3% in one direction.

#### The quasi-harmonic approximation over volume

At each of these volumes the cell's shape and the atoms were relaxed in the static potential, and the phonons were calculated again. Energies are in meV per atom, the static one being measured from the static minimum.

| Change (%) | Volume (Å³/atom) | Static energy | Static pressure (GPa) | Lowest mode (THz) | Mean (THz) | Phonons' free energy at 0 K | 300 K | 600 K | 900 K | In the fit |
| --- | --- | --- | --- | --- | --- | --- | --- | --- | --- | --- |
| −3.5 | 13.379 | 1.61 | 1.135 | 0.10 | 8.918 | 55.32 | 19.49 | −81.21 | −219.82 | yes |
| −2.0 | 13.587 | 0.49 | 0.595 | 0.11 | 8.853 | 54.92 | 18.62 | −82.81 | −222.17 | yes |
| −1.0 | 13.726 | 0.12 | 0.279 | 0.10 | 8.812 | 54.67 | 18.05 | −83.87 | −223.74 | yes |
| 0.0 | 13.864 | 0.00 | 0.000 | 0.10 | 8.774 | 54.43 | 17.47 | −84.96 | −225.35 | yes |
| 1.0 | 14.003 | 0.10 | −0.228 | 0.08 | 8.740 | 54.22 | 16.89 | −86.05 | −226.97 | yes |
| 2.0 | 14.142 | 0.36 | −0.309 | 0.10i | 8.717 | 54.08 | 16.29 | −87.22 | −228.72 | no |
| 3.5 | 14.350 | 0.60 | 0.148 | 0.14 | 8.745 | 54.25 | 16.41 | −87.13 | −228.62 | no |
| 5.0 | 14.558 | 0.66 | −0.254 | 0.16 | 8.700 | 53.97 | 15.95 | −87.94 | −229.81 | no |
| 7.0 | 14.835 | 1.58 | −0.804 | 0.17 | 8.633 | 53.56 | 15.14 | −89.40 | −231.95 | no |
| 9.5 | 15.181 | 4.01 | −1.420 | 0.17 | 8.547 | 53.02 | 13.99 | −91.52 | −235.07 | no |

Modes that are imaginary or under 0.1 THz are left out of the sums, and take their entropy with them. So the fit uses the longest run of volumes round the static one in which a real lowest mode keeps a third of its frequency, the share that is left out changes by under 0.05%, the cell relaxed, and the results lie on smooth curves.

Fewer than five volumes remain, or the least free energy lies outside them even at 0 K, so this route gives no value.

#### Error bars

The first-order calculation was repeated with a supercell of 1325 atoms, a mesh of 8×6×6 and strains of ±1.0%. Its lowest mode is 0.23 THz. At 300 K the two runs give the following.

| Run | α along a (10⁻⁶/K) | along b | along c | α volume | γ = αBV/Cv | Static B (GPa) | Cp (J/(K mol of atoms)) | Entropy (J/(K mol of atoms)) |
| --- | --- | --- | --- | --- | --- | --- | --- | --- |
| Main | 38.34 | 3.74 | 30.46 | 73.96 | 0.77 | 25.66 | 20.98 | 24.47 |
| Repeated | 38.86 | 3.74 | 30.58 | 74.46 | 0.77 | 25.49 | 20.98 | 24.48 |

| Value | Source | Arithmetic | Change |
| --- | --- | --- | --- |
| Volume expansion, first order (10⁻⁶/K) | supercell, mesh and strain | 74.46 − 73.96 | 0.50 |
| Grüneisen parameter, αBV/Cv | supercell, mesh and strain | 0.77 − 0.77 | 0.00 |
| Cp (J/(K mol of atoms)) | supercell, mesh and strain | 20.98 − 20.98 | 0.00 |
| Cp (J/(K mol of atoms)) | the expansion's bar | 2 × 0.50/73.96 × 0.39, which is Cp − Cv | 0.01 |
| Vibrational entropy (J/(K mol of atoms)) | supercell, mesh and strain | 24.48 − 24.47 | 0.01 |
| Static bulk modulus (GPa) | supercell, mesh and strain | 25.49 − 25.66 | −0.17 |

A value's bar is the root of the sum of the squares of its changes, and at least one in the last place that is printed.

### The polymorph's values

| At 300 K | Value | Error bar | The bar covers |
| --- | --- | --- | --- |
| Volume expansion, first order (10⁻⁶/K) | 74.0 | ±0.5 | supercell, mesh and strain |
| Grüneisen parameter, αBV/Cv | 0.77 | ±0.01 | supercell, mesh and strain |
| Cp (J/(K mol of atoms)) | 20.98 | ±0.01 | supercell, mesh and strain; the expansion's bar |
| Vibrational entropy (J/(K mol of atoms)) | 24.47 | ±0.01 | supercell, mesh and strain |
| Static bulk modulus (GPa) | 25.7 | ±0.2 | supercell, mesh and strain |
| Cp (J/(g K)) | 0.493 | ±0.001 | supercell, mesh and strain; the expansion's bar |
| Debye temperature of the hot limit, from the mean square frequency (K) | 636 | not calculated | nothing |

The linear expansion of S31 at 300 K, to first order and in 10⁻⁶/K, is:

| Run | Along a | Along b | Along c | Least principal value | Middle | Greatest |
| --- | --- | --- | --- | --- | --- | --- |
| Main | 38.3 | 3.7 | 30.5 | 1.0 | 31.8 | 41.1 |
| Repeated with other settings | 38.9 | 3.7 | 30.6 | 0.9 | 31.9 | 41.7 |

As a test, six supercells were drawn from the harmonic phonons' own distribution of displacements, with zero-point motion. This is the rms force that the harmonic constants miss in them, as a share of the whole, at the first of 100, 300 and 600 K where it passes 40%. The test's supercell is smaller than the phonons', and has harmonic constants of its own. A large share need not shift an element's mean frequency much.

| T (K) | All atoms of S31 | F | Ge | La | Yb |
| --- | --- | --- | --- | --- | --- |
| 600 | 36% | 37% | 32% | 41% | 35% |

No bar covers anharmonicity beyond the quasi-harmonic level or the functional's error. For S31 the route over volume gave too little to compare with, so the expansion's bar lacks the two theories' difference, which may be its largest part. With the force constants interpolated between the supercell's own wave vectors, S31 has imaginary modes down to 0.26i THz, which are left out of any sum that meets them. At q = (−1/12, 1/12, −1/12) in the conventional cell's reciprocal axes, interpolation gives 0.26i THz, and a supercell that holds that wave vector gives 0.40 THz. So that mode is an artefact of the interpolation. The potential has no spins, so magnetic order, its heat capacity and its coupling to the lattice are left out. For La in S31 41% of the rms force isn't harmonic at 600 K, so that element's motion is rough from there. No separate long-range electric term is added to the phonons, so the splitting of longitudinal from transverse optical modes is missing at Γ and rough near it. Values above room temperature assume that the phase survives.

## Thermal conductivity of the lattice of polymorph S31

The phonons here are calculated in the learned interatomic potential that was used for the structure search.

Phonons carry heat in two ways. Each mode travels as a particle until it is scattered, which gives κ = Σ c·v·v·τ/V from its heat capacity c, group velocity v and lifetime τ. Where branches lie closer together than their widths, heat also passes between them like a wave. That second part, the coherence, comes from the terms of the Green–Kubo formula that join two different branches at one wave vector, each weighted by a Lorentzian of their difference in frequency with the sum of their widths. It is negligible in simple crystals, but its share grows with temperature, and it can dominate in large or soft cells. Both need the modes' widths, and so the cubic part of the energy.

### Polymorph S31

The structure (25 atoms in the primitive cell) is at rest in the potential, and its harmonic constants come from a supercell of 2750 atoms.

#### How anharmonic it is

Six supercells were drawn at each temperature from the harmonic phonons' own distribution of displacements, with zero-point motion and without modes under 0.3 THz. The measure is the rms of the force that the harmonic constants miss, over the rms of the whole force. The test's supercell is smaller than the phonons', and has harmonic constants of its own. Perturbation theory is taken here to be rough where that passes 0.4.

| T (K) | All atoms | F | Ge | La | Yb |
| --- | --- | --- | --- | --- | --- |
| 100 | 0.189 | 0.179 | 0.202 | 0.201 | 0.207 |
| 300 | 0.266 | 0.265 | 0.246 | 0.301 | 0.308 |
| 600 | 0.357 | 0.369 | 0.324 | 0.408 | 0.353 |

#### Third-order force constants

Each atom of the primitive cell was moved by ±0.03 Å along each axis, together with each atom within 5.24 Å of it, in a supercell of 150 atoms. That took 39,780 supercells. From the force F on a third atom, Φ = −[F(+,+) − F(+,−) − F(−,+) + F(−,−)]/(4h²), where h is the step. The constants were kept for the 23,563 ordered sets of three atoms, the first in the primitive cell, that all lie within that range of one another. They should not depend on the order of the three, and averaging over the orders changed them by 0.30%. They should also sum to zero over any one atom, since moving the whole crystal costs nothing. The cut-off breaks that rule slightly, and restoring it changed them by 0.93%.

#### Widths

A mode decays into two others, or merges with one, at a rate given by the golden rule, and its width is that rate over 2π. The sum runs over a mesh of 270 wave vectors, of which 136 are distinct, with tetrahedra for the conservation of energy. Natural isotopes add a width that doesn't depend on temperature. Widths here are full widths in THz, and a lifetime is τ = 1/(2π × width). These are the optical modes at Γ. The rule fails for a mode that is wider than its frequency, and overstates the isotopes' width in a flat branch. No separate long-range electric term is added to the phonons, so the splitting of longitudinal from transverse optical modes is missing at Γ and rough near it.

| Mode | THz | Width at 100 K | 300 K | 600 K | From isotopes | Lifetime at 300 K (ps) |
| --- | --- | --- | --- | --- | --- | --- |
| 4 | 1.68 | 0.0727 | 0.2493 | 0.5063 | 0.0001 | 0.638 |
| 5 | 1.93 | 0.0591 | 0.2026 | 0.4119 | 0.0001 | 0.785 |
| 6 | 2.19 | 0.0299 | 0.1086 | 0.2223 | 0.0001 | 1.46 |
| 7 | 2.28 | 0.0426 | 0.1500 | 0.3060 | 0.0001 | 1.06 |
| 8 | 2.44 | 0.0462 | 0.1573 | 0.3204 | 0.0003 | 1.01 |
| 9 | 2.56 | 0.0392 | 0.1418 | 0.2912 | 0.0001 | 1.12 |
| 10 | 2.75 | 0.0510 | 0.1727 | 0.3515 | 0.0002 | 0.920 |
| 11 | 2.93 | 0.0647 | 0.2135 | 0.4334 | 0.0001 | 0.745 |
| 12 | 3.01 | 0.0604 | 0.1988 | 0.4037 | 0.0012 | 0.796 |
| 13 | 3.04 | 0.0491 | 0.1680 | 0.3423 | 0.0002 | 0.946 |
| 14 | 3.16 | 0.0498 | 0.1760 | 0.3608 | 0.0002 | 0.903 |
| 15 | 3.47 | 0.1060 | 0.3313 | 0.6689 | 0.0001 | 0.480 |
| 16 | 3.66 | 0.0668 | 0.2245 | 0.4578 | 0.0008 | 0.706 |
| 17 | 3.96 | 0.0379 | 0.1409 | 0.2923 | 0.0005 | 1.13 |
| 18 | 4.01 | 0.0457 | 0.1568 | 0.3214 | 0.0005 | 1.01 |
| 19 | 4.21 | 0.0649 | 0.2206 | 0.4525 | 0.0003 | 0.720 |
| 20 | 4.24 | 0.0607 | 0.1985 | 0.4045 | 0.0006 | 0.799 |
| 21 | 4.46 | 0.0441 | 0.1553 | 0.3214 | 0.0001 | 1.02 |
| 22 | 4.80 | 0.0557 | 0.1869 | 0.3832 | 0.0001 | 0.851 |
| 23 | 4.88 | 0.0622 | 0.2019 | 0.4125 | 0.0018 | 0.781 |
| 24 | 5.08 | 0.0784 | 0.2539 | 0.5185 | 0.0004 | 0.626 |
| 25 | 5.14 | 0.0657 | 0.2160 | 0.4428 | 0.0001 | 0.736 |
| 26 | 5.23 | 0.0667 | 0.2175 | 0.4456 | 0.0004 | 0.731 |
| 27 | 5.71 | 0.0573 | 0.1889 | 0.3882 | 0.0002 | 0.842 |
| 28 | 5.81 | 0.0652 | 0.2125 | 0.4340 | 0.0001 | 0.749 |
| 29 | 5.88 | 0.0694 | 0.2306 | 0.4739 | 0.0000 | 0.690 |
| 30 | 6.30 | 0.1150 | 0.3507 | 0.7132 | 0.0044 | 0.448 |
| 31 | 6.51 | 0.0578 | 0.1942 | 0.3989 | 0.0009 | 0.816 |
| 32 | 6.55 | 0.0485 | 0.1602 | 0.3286 | 0.0000 | 0.993 |
| 33 | 6.81 | 0.0707 | 0.2250 | 0.4594 | 0.0003 | 0.706 |
| 34 | 6.89 | 0.0688 | 0.2201 | 0.4492 | 0.0002 | 0.723 |
| 35 | 7.03 | 0.0703 | 0.2231 | 0.4596 | 0.0009 | 0.711 |
| 36 | 7.18 | 0.0706 | 0.2414 | 0.4998 | 0.0003 | 0.658 |
| 37 | 7.34 | 0.0747 | 0.2332 | 0.4763 | 0.0010 | 0.680 |
| 38 | 7.45 | 0.0735 | 0.2263 | 0.4622 | 0.0000 | 0.703 |
| 39 | 7.71 | 0.0702 | 0.2176 | 0.4438 | 0.0001 | 0.731 |
| 40 | 7.96 | 0.0828 | 0.2452 | 0.4960 | 0.0014 | 0.645 |
| 41 | 8.24 | 0.0833 | 0.2506 | 0.5091 | 0.0011 | 0.632 |
| 42 | 8.61 | 0.1060 | 0.3078 | 0.6199 | 0.0002 | 0.517 |
| 43 | 9.03 | 0.0992 | 0.2716 | 0.5435 | 0.0005 | 0.585 |
| 44 | 9.62 | 0.0656 | 0.1860 | 0.3748 | 0.0002 | 0.855 |
| 45 | 9.74 | 0.0722 | 0.1947 | 0.3885 | 0.0002 | 0.817 |
| 46 | 9.92 | 0.0533 | 0.1520 | 0.3069 | 0.0031 | 1.03 |
| 47 | 10.14 | 0.0540 | 0.1549 | 0.3128 | 0.0042 | 1.00 |
| 48 | 10.21 | 0.0641 | 0.1784 | 0.3595 | 0.0008 | 0.888 |
| 49 | 10.36 | 0.0657 | 0.1872 | 0.3778 | 0.0050 | 0.828 |
| 50 | 10.44 | 0.0640 | 0.1844 | 0.3730 | 0.0011 | 0.858 |
| 51 | 10.63 | 0.0659 | 0.1896 | 0.3843 | 0.0011 | 0.834 |
| 52 | 10.79 | 0.0523 | 0.1525 | 0.3092 | 0.0016 | 1.03 |
| 53 | 10.90 | 0.0690 | 0.1829 | 0.3652 | 0.0105 | 0.823 |
| 54 | 11.18 | 0.0609 | 0.1633 | 0.3272 | 0.0051 | 0.945 |
| 55 | 11.40 | 0.0600 | 0.1715 | 0.3470 | 0.0017 | 0.919 |
| 56 | 11.82 | 0.0874 | 0.2427 | 0.4898 | 0.0001 | 0.655 |
| 57 | 11.95 | 0.0876 | 0.2530 | 0.5120 | 0.0000 | 0.629 |
| 58 | 12.85 | 0.1822 | 0.5081 | 1.0293 | 0.0004 | 0.313 |
| 59 | 13.03 | 0.1722 | 0.4410 | 0.8799 | 0.0003 | 0.361 |
| 60 | 13.40 | 0.1796 | 0.4324 | 0.8515 | 0.0000 | 0.368 |
| 61 | 13.94 | 0.2279 | 0.5190 | 1.0101 | 0.0001 | 0.307 |
| 62 | 14.12 | 0.1767 | 0.4124 | 0.8081 | 0.0002 | 0.386 |
| 63 | 14.27 | 0.1450 | 0.3468 | 0.6829 | 0.0000 | 0.459 |
| 64 | 14.57 | 0.1850 | 0.4144 | 0.8042 | 0.0000 | 0.384 |
| 65 | 15.28 | 0.2598 | 0.5886 | 1.1425 | 0.0001 | 0.270 |
| 66 | 16.31 | 0.2120 | 0.4681 | 0.9013 | 0.0008 | 0.339 |
| 67 | 16.90 | 0.2000 | 0.4193 | 0.7961 | 0.0033 | 0.377 |
| 68 | 17.72 | 0.1203 | 0.2674 | 0.5134 | 0.0056 | 0.583 |
| 69 | 17.95 | 0.1723 | 0.3507 | 0.6612 | 0.0043 | 0.448 |
| 70 | 18.45 | 0.1051 | 0.2294 | 0.4381 | 0.0543 | 0.561 |
| 71 | 18.74 | 0.1912 | 0.3669 | 0.6816 | 0.0124 | 0.420 |
| 72 | 19.17 | 0.1599 | 0.3015 | 0.5573 | 0.0046 | 0.520 |
| 73 | 19.44 | 0.1524 | 0.2775 | 0.5089 | 0.0031 | 0.567 |
| 74 | 19.82 | 0.1284 | 0.2335 | 0.4271 | 0.0039 | 0.670 |
| 75 | 20.35 | 0.1059 | 0.1970 | 0.3613 | 0.0002 | 0.807 |

Over the whole mesh at 300 K, with the branches numbered by frequency and the means weighted by heat capacity:

| Branch | Mean THz | Heat capacity (kJ/(m³ K)) | Mean speed (km/s) | Mean width (THz) | Particle conductivity (mW/(m K)) |
| --- | --- | --- | --- | --- | --- |
| 1 | 1.13 | 39.6 | 1.332 | 0.0889 | 187.9 |
| 2 | 1.39 | 39.5 | 1.339 | 0.0812 | 114.3 |
| 3 | 1.63 | 39.5 | 1.141 | 0.1003 | 73.4 |
| 4 | 1.88 | 39.5 | 0.837 | 0.1199 | 15.2 |
| 5 | 2.10 | 39.5 | 0.702 | 0.1322 | 10.3 |
| 6 | 2.26 | 39.4 | 0.707 | 0.1331 | 9.9 |
| 7 | 2.43 | 39.3 | 0.568 | 0.1261 | 7.2 |
| 8 | 2.58 | 39.3 | 0.582 | 0.1234 | 7.3 |
| 9 | 2.75 | 39.2 | 0.642 | 0.1327 | 7.8 |
| 10 | 2.90 | 39.1 | 0.604 | 0.1492 | 6.4 |
| 11 | 3.03 | 39.1 | 0.586 | 0.1648 | 5.7 |
| 12 | 3.15 | 39.0 | 0.533 | 0.1908 | 4.4 |
| 13 | 3.29 | 38.9 | 0.501 | 0.2093 | 3.4 |
| 14 | 3.42 | 38.9 | 0.546 | 0.1952 | 3.8 |
| 15 | 3.59 | 38.8 | 0.526 | 0.1945 | 3.6 |
| 16 | 3.74 | 38.7 | 0.507 | 0.1912 | 3.3 |
| 17 | 3.91 | 38.6 | 0.499 | 0.1786 | 3.4 |
| 18 | 4.05 | 38.5 | 0.426 | 0.1917 | 2.4 |
| 19 | 4.23 | 38.3 | 0.423 | 0.1811 | 2.6 |
| 20 | 4.37 | 38.2 | 0.380 | 0.2030 | 1.9 |
| 21 | 4.55 | 38.1 | 0.418 | 0.1990 | 2.2 |
| 22 | 4.71 | 38.0 | 0.412 | 0.2001 | 2.0 |
| 23 | 4.87 | 37.9 | 0.438 | 0.2036 | 2.2 |
| 24 | 5.02 | 37.8 | 0.372 | 0.2106 | 1.5 |
| 25 | 5.23 | 37.6 | 0.453 | 0.2199 | 2.2 |
| 26 | 5.40 | 37.4 | 0.414 | 0.2327 | 2.0 |
| 27 | 5.55 | 37.3 | 0.342 | 0.2126 | 1.4 |
| 28 | 5.76 | 37.1 | 0.289 | 0.1971 | 1.1 |
| 29 | 6.04 | 36.9 | 0.273 | 0.2266 | 0.8 |
| 30 | 6.29 | 36.6 | 0.279 | 0.2924 | 0.7 |
| 31 | 6.48 | 36.4 | 0.310 | 0.2748 | 0.9 |
| 32 | 6.66 | 36.3 | 0.332 | 0.2365 | 1.1 |
| 33 | 6.82 | 36.1 | 0.271 | 0.2254 | 0.8 |
| 34 | 6.94 | 36.0 | 0.321 | 0.2204 | 1.1 |
| 35 | 7.06 | 35.9 | 0.331 | 0.2300 | 1.1 |
| 36 | 7.20 | 35.7 | 0.305 | 0.2289 | 0.9 |
| 37 | 7.31 | 35.6 | 0.339 | 0.2130 | 1.2 |
| 38 | 7.62 | 35.2 | 0.300 | 0.2448 | 1.0 |
| 39 | 7.76 | 35.1 | 0.333 | 0.2293 | 1.1 |
| 40 | 7.94 | 34.9 | 0.266 | 0.2462 | 0.7 |
| 41 | 8.28 | 34.5 | 0.216 | 0.2473 | 0.4 |
| 42 | 8.65 | 34.0 | 0.232 | 0.2879 | 0.4 |
| 43 | 9.06 | 33.5 | 0.227 | 0.3197 | 0.5 |
| 44 | 9.45 | 33.0 | 0.394 | 0.1750 | 1.9 |
| 45 | 9.64 | 32.8 | 0.346 | 0.1749 | 1.4 |
| 46 | 9.86 | 32.5 | 0.190 | 0.1699 | 0.4 |
| 47 | 10.16 | 32.1 | 0.217 | 0.1936 | 0.5 |
| 48 | 10.28 | 31.9 | 0.253 | 0.1947 | 0.7 |
| 49 | 10.39 | 31.8 | 0.249 | 0.1893 | 0.7 |
| 50 | 10.53 | 31.6 | 0.314 | 0.1890 | 1.0 |
| 51 | 10.69 | 31.4 | 0.283 | 0.1845 | 0.9 |
| 52 | 10.90 | 31.1 | 0.357 | 0.1679 | 1.6 |
| 53 | 11.07 | 30.9 | 0.304 | 0.1808 | 1.1 |
| 54 | 11.28 | 30.6 | 0.330 | 0.1851 | 1.2 |
| 55 | 11.52 | 30.2 | 0.307 | 0.1876 | 1.0 |
| 56 | 11.87 | 29.8 | 0.170 | 0.2673 | 0.2 |
| 57 | 12.33 | 29.1 | 0.621 | 0.3240 | 2.2 |
| 58 | 12.94 | 28.2 | 0.276 | 0.4466 | 0.3 |
| 59 | 13.24 | 27.8 | 0.385 | 0.4749 | 0.9 |
| 60 | 13.66 | 27.2 | 0.645 | 0.4505 | 2.1 |
| 61 | 14.05 | 26.6 | 0.444 | 0.4496 | 0.8 |
| 62 | 14.23 | 26.3 | 0.543 | 0.4124 | 1.4 |
| 63 | 14.45 | 26.0 | 0.714 | 0.4196 | 2.0 |
| 64 | 14.88 | 25.3 | 1.153 | 0.4450 | 4.7 |
| 65 | 15.53 | 24.4 | 1.549 | 0.4977 | 7.3 |
| 66 | 16.22 | 23.4 | 1.387 | 0.5023 | 5.5 |
| 67 | 16.92 | 22.4 | 1.005 | 0.4790 | 3.3 |
| 68 | 17.63 | 21.3 | 0.504 | 0.2771 | 1.4 |
| 69 | 18.13 | 20.6 | 0.794 | 0.2628 | 3.4 |
| 70 | 18.48 | 20.1 | 0.361 | 0.2733 | 1.2 |
| 71 | 18.96 | 19.5 | 0.958 | 0.3069 | 3.9 |
| 72 | 19.48 | 18.8 | 0.661 | 0.2661 | 2.3 |
| 73 | 19.76 | 18.4 | 0.731 | 0.2679 | 2.8 |
| 74 | 20.06 | 18.0 | 0.792 | 0.3096 | 3.3 |
| 75 | 20.37 | 17.6 | 0.322 | 0.2581 | 0.5 |

The heat capacity comes to 2.47 MJ/(m³ K), and the last column to 0.563 W/(m K). The mean mode moves at 0.50 km/s and has a width of 0.23 THz, against a mean spacing between branches of 20.63/75 = 0.28 THz. Weighted by the particle conductivity, the median speed is 2.06 km/s, the median lifetime 3.0 ps and the median mean free path 6.6 nm.

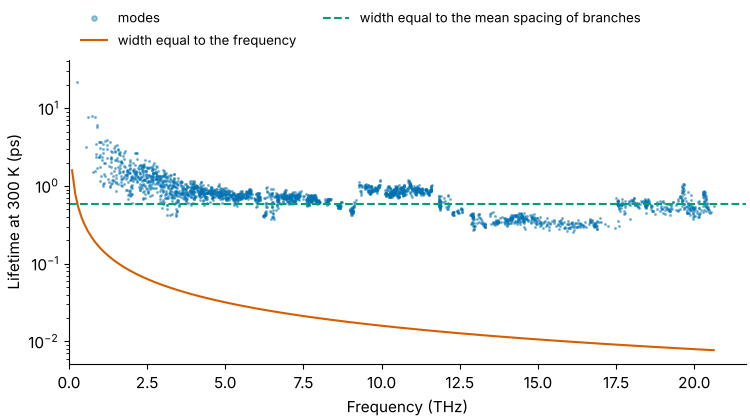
The lifetimes at 300 K of 2,500 modes of S31, picked at random from the mesh's distinct wave vectors. Modes below the dashed line overlap their neighbours, as do some above it where branches crowd. Below the solid line a mode would hardly oscillate, and none of those drawn lies there.

#### The conductivity

Conductivities are in W/(m K). x, y and z are the Cartesian axes in which the conventional cell's unit vectors are a = (1.000, −0.002, −0.005), b = (0.012, 1.000, 0.006), c = (0.301, 0.072, 0.951).

| T (K) | xx | yy | zz | yz | xz | xy | Mean as particles | Mean between branches | Mean in total | Width ÷ frequency, capped at 100%, mean by heat capacity |
| --- | --- | --- | --- | --- | --- | --- | --- | --- | --- | --- |
| 50 | 5.343 | 2.977 | 4.231 | 0.044 | −1.182 | 0.177 | 4.152 | 0.032 | 4.184 | 0.7% |
| 100 | 2.335 | 1.334 | 1.728 | −0.004 | −0.416 | 0.049 | 1.676 | 0.123 | 1.799 | 1.4% |
| 150 | 1.663 | 1.000 | 1.222 | −0.019 | −0.261 | 0.024 | 1.084 | 0.211 | 1.295 | 2.0% |
| 200 | 1.396 | 0.886 | 1.032 | −0.028 | −0.197 | 0.014 | 0.819 | 0.285 | 1.104 | 2.6% |
| 300 | 1.168 | 0.809 | 0.886 | −0.038 | −0.140 | 0.004 | 0.563 | 0.391 | 0.954 | 3.7% |
| 400 | 1.061 | 0.781 | 0.827 | −0.043 | −0.112 | −0.001 | 0.432 | 0.458 | 0.890 | 4.9% |
| 500 | 0.997 | 0.765 | 0.796 | −0.045 | −0.094 | −0.004 | 0.350 | 0.502 | 0.853 | 6.0% |
| 600 | 0.954 | 0.756 | 0.777 | −0.046 | −0.082 | −0.006 | 0.294 | 0.534 | 0.829 | 7.2% |
| 750 | 0.911 | 0.747 | 0.760 | −0.046 | −0.069 | −0.009 | 0.237 | 0.569 | 0.806 | 9.0% |
| 900 | 0.883 | 0.743 | 0.750 | −0.046 | −0.060 | −0.010 | 0.199 | 0.593 | 0.792 | 10.7% |

At 300 K the principal values are 0.783, 0.854 and 1.23, and the terms between branches give 41% of the mean. From 300 to 600 K the mean goes as T to the power −0.20, where particles with a classical heat capacity would give −1. The value at 50 K hangs on few modes, and is the least sure.

With the heat capacity C, the mean conductivity gives the diffusivity κ/C, which sets how fast a change of temperature spreads, and the effusivity √(κC), which sets how much heat a surface takes up.

| T (K) | κ (W/(m K)) | C (MJ/(m³ K)) | Diffusivity (mm²/s) | Effusivity (W √s/(m² K)) |
| --- | --- | --- | --- | --- |
| 100 | 1.80 | 1.22 | 1.48 | 1480 |
| 300 | 0.954 | 2.47 | 0.387 | 1530 |
| 600 | 0.829 | 2.83 | 0.293 | 1530 |

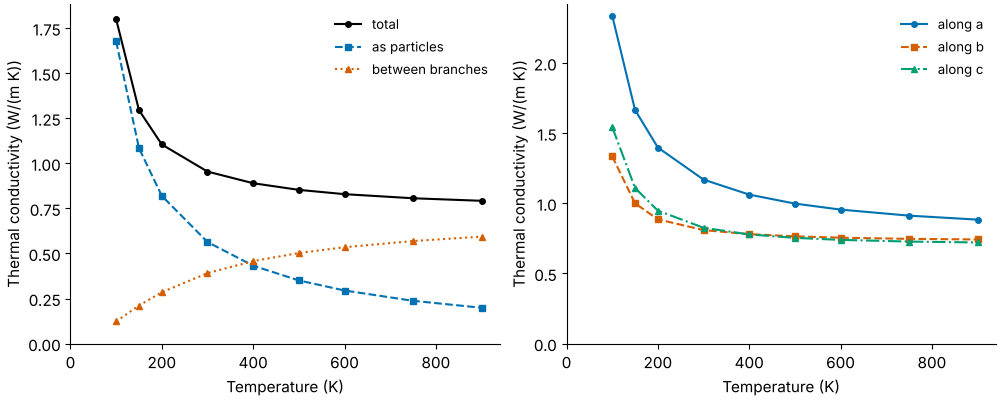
The lattice's thermal conductivity of S31, from the first run (on a mesh, with Lorentzian lines), as the mean over directions with its two parts (left), and in total along the conventional cell's axes (right).

#### Which phonons carry it

| Frequency (THz) | Particle conductivity at 300 K (mW/(m K)) |
| --- | --- |
| 0.00 to 1.03 | 255.4 |
| 1.03 to 2.06 | 139.0 |
| 2.06 to 3.09 | 50.8 |
| 3.09 to 4.13 | 24.4 |
| 4.13 to 5.16 | 13.0 |
| 5.16 to 6.19 | 7.2 |
| 6.19 to 7.22 | 6.3 |
| 7.22 to 8.25 | 4.3 |
| 8.25 to 9.28 | 1.2 |
| 9.28 to 10.31 | 4.8 |
| 10.31 to 11.34 | 6.6 |
| 11.34 to 12.38 | 2.9 |
| 12.38 to 13.41 | 1.9 |
| 13.41 to 14.44 | 5.0 |
| 14.44 to 15.47 | 9.0 |
| 15.47 to 16.50 | 9.2 |
| 16.50 to 17.53 | 3.8 |
| 17.53 to 18.56 | 5.5 |
| 18.56 to 19.59 | 7.2 |
| 19.59 to 20.63 | 6.2 |

| Mean free path up to (nm) | Share of the particle conductivity |
| --- | --- |
| 0.12 | 0.3% |
| 0.24 | 2.3% |
| 0.48 | 10.6% |
| 0.96 | 24.1% |
| 1.9 | 34.9% |
| 3.9 | 43.7% |
| 7.7 | 53.1% |
| 15 | 62.1% |
| 31 | 76.9% |
| 62 | 87.9% |

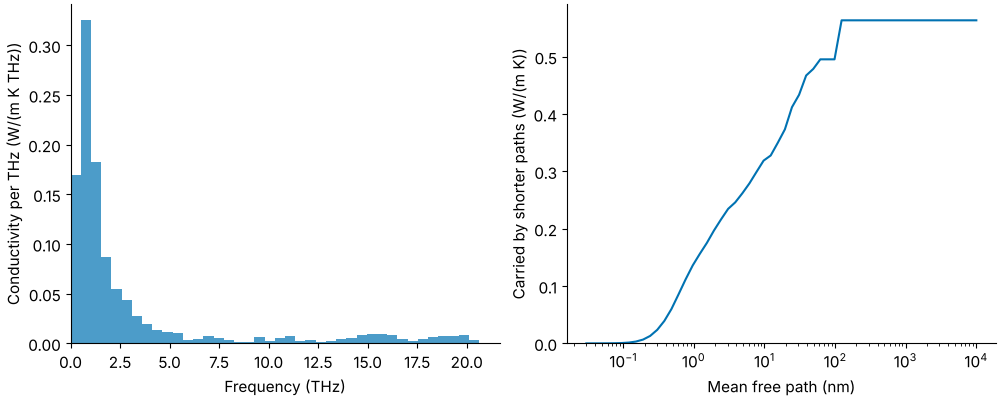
Which phonons of S31 carry the particle part of the conductivity at 300 K, by frequency (left) and accumulated over mean free path (right). Half of it comes from under 1.1 THz, and half from paths shorter than 6.6 nm.

Walls a distance L apart add a rate of about v/L to each mode. This is the mean conductivity with them, taking the terms between branches as unchanged, beside that of an isotopically pure crystal.

| T (K) | Large crystal | L = 10 nm | L = 30 nm | L = 100 nm | L = 1,000 nm | No isotopes |
| --- | --- | --- | --- | --- | --- | --- |
| 100 | 1.80 | 0.664 | 0.931 | 1.24 | 1.66 | 1.80 |
| 300 | 0.954 | 0.715 | 0.799 | 0.874 | 0.942 | 0.955 |
| 600 | 0.829 | 0.738 | 0.776 | 0.805 | 0.826 | 0.829 |

#### Convergence

At 300 K, as means over directions in W/(m K):

| Run | Wave vectors | Range of the constants (Å) | As particles | Between branches | Total |
| --- | --- | --- | --- | --- | --- |
| Main | 270 | 5.24 | 0.563 | 0.391 | 0.954 |
| Coarser mesh | 96 | 5.24 | 0.444 | 0.386 | 0.830 |
| Coarser mesh and shorter range | 96 | 4.29 | 0.448 | 0.384 | 0.832 |

The runs' differences give an error bar on the mean at 300 K. Where the finer mesh gives more, what a mesh misses is taken to go as its spacing.

| Source | Arithmetic | Change (W/(m K)) |
| --- | --- | --- |
| Mesh, carried on to an endless one | (0.954 − 0.830)/(∛(270/96) − 1) | 0.301 |
| Range of the constants | 0.832 − 0.830 | 0.002 |

The root of the sum of their squares is 0.301 W/(m K).

A finite mesh misses the longest sound waves, and relaxation times treat collisions that keep the crystal momentum as if they resisted the flow. Both tend to make the value too low, and leaving out four-phonon scattering and defects makes it too high.

### The polymorph's values

At 300 K the mean is 1.0 ± 0.3 W/(m K). That bar is the mean's alone, and covers the mesh and the range of the third-order constants, but those constants weren't tested against DFT for S31. It doesn't cover the harmonic supercell's size, four-phonon scattering, the shift of frequencies with temperature or defects, which may matter more.

At 300 K S31 conducts 1.17, 0.809 and 0.826 W/(m K) along its conventional axes a, b and c. Half of its particle part comes from mean free paths under 6.6 nm, and grains of 30 nm would bring the mean down to 0.799 W/(m K).

In S31 a coarser mesh changes the value at 300 K by −13%, so it isn't converged to better than that. With the force constants interpolated between the supercell's own wave vectors, S31 has imaginary modes down to 0.26i THz, which are left out of any sum that meets them. At q = (−1/12, 1/12, −1/12) in the conventional cell's reciprocal axes, interpolation gives 0.26i THz, and a supercell that holds that wave vector gives 0.40 THz. So that mode is an artefact of the interpolation. The potential has no spins, so magnetic order, its heat capacity and its coupling to the lattice are left out. For La in S31 41% of the rms force isn't harmonic at 600 K, so that element's motion is rough from there. No separate long-range electric term is added to the phonons, so the splitting of longitudinal from transverse optical modes is missing at Γ and rough near it. The values are for a perfect crystal, and assume that the phase survives at each temperature.



Further known sources of error: the mesh of k-points or wave vectors.

## Powder patterns and thermal motion of polymorph S31

DFT here is VASP in r²SCAN+rVV10.

The phonons here are calculated in the learned interatomic potential that was used for the structure search.

A powder pattern is how a laboratory would recognise the phase. The lines' places follow from the cell by Bragg's law, λ = 2d sin θ, and their strengths from the structure factor F = Σ f·exp(−2π² g·U·g)·exp(2πi g·r), summed over the atoms. Here g is the reciprocal vector of length 1/d, r an atom's place, U its tensor of mean square displacements, and f its scattering strength. For X-rays f starts at the atomic number and falls with sin θ/λ, and for neutrons it's a fixed length, which doesn't grow with the atomic number. Both come from standard tables for neutral, natural atoms. The wavelength is set to λ = 1.5406 Å (copper Kα₁) throughout.

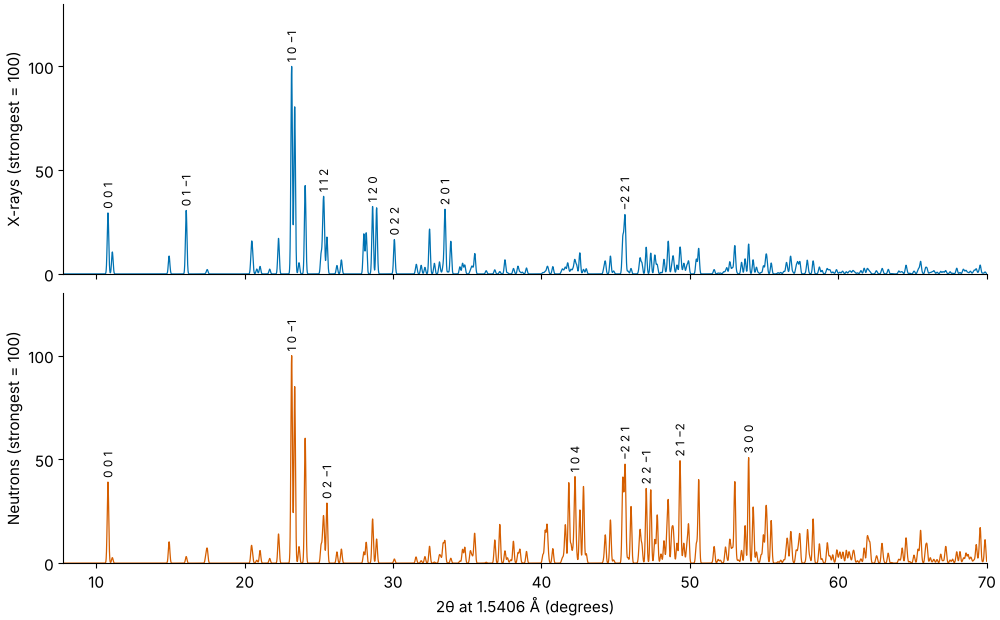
The calculated powder pattern of S31, for X-rays (top) and neutrons (bottom). Lines are given a full width of 0.12°, and some strong peaks are labelled, in the conventional cell of S31, by the reflection that adds the most at their top.

### Polymorph S31

DFT's static cell, in P1, has a = 5.276, b = 7.973 and c = 8.528 Å, with α = 85.6°, β = 72.4° and γ = 89.2°. The thermal strain comes from the learned potential's phonons in twelve strained cells. To first order it is the elastic compliance times Σ E·γ/V, where E is a mode's energy with its zero-point part, γ its Grüneisen tensor and V the volume. At 300 K that gives 1.30%, 0.26% and 1.01% along a, b and c. The cell then has a = 5.345, b = 7.994 and c = 8.615 Å, with α = 85.8°, β = 72.4° and γ = 89.6°, which is 2.6% larger in volume. The fractional coordinates are left as DFT's.

#### Thermal motion

An atom of mass m has U = Σ E·e·e*/(m·ω²), averaged over the mesh's wave vectors and summed over the branches, where E is a mode's energy with its zero-point part and e the atom's part of its eigenvector. These come from the learned potential's harmonic phonons, on a mesh of 12×8×8. A finite mesh misses a little of the longest waves' motion. At 300 K the distinct sites have the following, in Å², with B = 8π²U for the mean.

| Element and Wyckoff letter | x | y | z | Least U | Middle | Greatest | Mean U | B |
| --- | --- | --- | --- | --- | --- | --- | --- | --- |
| F a | 0.4813 | 0.2852 | 0.0724 | 0.0076 | 0.0137 | 0.0172 | 0.0129 | 1.02 |
| F a | 0.6145 | 0.0281 | 0.2182 | 0.0082 | 0.0174 | 0.0203 | 0.0153 | 1.21 |
| F a | 0.5570 | 0.8117 | 0.4957 | 0.0085 | 0.0171 | 0.0252 | 0.0169 | 1.34 |
| F a | 0.6366 | 0.8517 | 0.9956 | 0.0077 | 0.0189 | 0.0284 | 0.0183 | 1.45 |
| F a | 0.8764 | 0.7106 | 0.7274 | 0.0083 | 0.0130 | 0.0284 | 0.0166 | 1.31 |
| F a | 0.5761 | 0.2334 | 0.5163 | 0.0100 | 0.0194 | 0.0289 | 0.0194 | 1.53 |
| F a | 0.3173 | 0.7331 | 0.7987 | 0.0076 | 0.0122 | 0.0271 | 0.0157 | 1.24 |
| F a | 0.2516 | 0.4074 | 0.8654 | 0.0080 | 0.0130 | 0.0199 | 0.0136 | 1.08 |
| F a | 0.1539 | 0.9778 | 0.6521 | 0.0064 | 0.0165 | 0.0190 | 0.0140 | 1.11 |
| F a | 0.8205 | 0.5179 | 0.4029 | 0.0090 | 0.0181 | 0.0280 | 0.0183 | 1.45 |
| F a | 0.2667 | 0.6203 | 0.1348 | 0.0085 | 0.0190 | 0.0220 | 0.0165 | 1.30 |
| F a | 0.1272 | 0.8013 | 0.4249 | 0.0076 | 0.0186 | 0.0291 | 0.0184 | 1.45 |
| F a | 0.7976 | 0.5603 | 0.0750 | 0.0078 | 0.0127 | 0.0313 | 0.0173 | 1.36 |
| F a | 0.2020 | 0.0033 | 0.1275 | 0.0086 | 0.0149 | 0.0250 | 0.0162 | 1.28 |
| F a | 0.2777 | 0.5425 | 0.5716 | 0.0074 | 0.0149 | 0.0203 | 0.0142 | 1.12 |
| F a | 0.8046 | 0.3820 | 0.7498 | 0.0081 | 0.0131 | 0.0180 | 0.0131 | 1.03 |
| F a | 0.4628 | 0.0973 | 0.8343 | 0.0108 | 0.0134 | 0.0202 | 0.0148 | 1.17 |
| F a | 0.0946 | 0.2507 | 0.4578 | 0.0108 | 0.0175 | 0.0275 | 0.0186 | 1.47 |
| F a | 0.8921 | 0.1206 | 0.9242 | 0.0088 | 0.0130 | 0.0243 | 0.0153 | 1.21 |
| Ge a | 0.8656 | 0.3008 | 0.3290 | 0.0101 | 0.0124 | 0.0136 | 0.0120 | 0.95 |
| Ge a | 0.2168 | 0.7597 | 0.6120 | 0.0057 | 0.0069 | 0.0079 | 0.0068 | 0.54 |
| Ge a | 0.5425 | 0.0710 | 0.0233 | 0.0051 | 0.0081 | 0.0119 | 0.0084 | 0.66 |
| La a | 0.8788 | 0.7687 | 0.2273 | 0.0070 | 0.0083 | 0.0090 | 0.0081 | 0.64 |
| Yb a | 0.5575 | 0.5493 | 0.9140 | 0.0061 | 0.0076 | 0.0087 | 0.0075 | 0.59 |
| Yb a | 0.1791 | 0.2526 | 0.6939 | 0.0063 | 0.0079 | 0.0104 | 0.0082 | 0.65 |

| T (K) | Mean U of F | Mean U of Ge | Mean U of La | Mean U of Yb |
| --- | --- | --- | --- | --- |
| 0 | 0.0042 | 0.0015 | 0.0012 | 0.0011 |
| 100 | 0.0068 | 0.0034 | 0.0029 | 0.0028 |
| 200 | 0.0112 | 0.0062 | 0.0055 | 0.0053 |
| 300 | 0.0161 | 0.0091 | 0.0081 | 0.0078 |
| 400 | 0.0210 | 0.0120 | 0.0107 | 0.0104 |
| 600 | 0.0311 | 0.0179 | 0.0160 | 0.0156 |
| 900 | 0.0464 | 0.0268 | 0.0240 | 0.0233 |

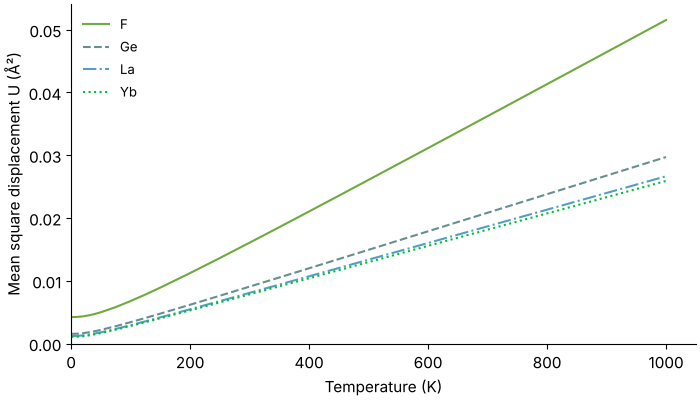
The harmonic mean square displacement along one direction in S31, averaged over directions and over each element's atoms. What remains at 0 K is zero-point motion.

#### The strongest X-ray line, worked through

For 1 0 −1, d = 3.8358 Å, so 2θ = 23.17° and sin θ/λ = 0.1303 per Å. Each element's sum is over its atoms in the calculated cell of 25, and holds their phases and thermal factors.

| Element | f (electrons) | Sum, real part | Imaginary part |
| --- | --- | --- | --- |
| F | 7.87 | −1.894 | −0.050 |
| Ge | 28.30 | −2.721 | −0.949 |
| La | 49.85 | −0.573 | −0.805 |
| Yb | 63.96 | −1.598 | −0.684 |

Adding f times each sum gives |F| = 248.9 electrons. The line's strength is |F|² times the number of equivalent reflections, 2, times the Lorentz and polarisation factor (1 + cos²2θ)/(sin²θ·cos θ) = 46.7. Neutrons have the same form without the factor 1 + cos²2θ.

#### Lines

From 2θ = 3.1° to 70°, 246 distinct reflections reach 1% of the strongest for X-rays or for neutrons. These are the 150 strongest. Reflections that overlap are listed apart.

| h k l | d (Å) | 2θ (°) | Equivalents | X-ray F (electrons) | X-ray strength (strongest = 100) | Neutron F (fm) | Neutron strength (strongest = 100) |
| --- | --- | --- | --- | --- | --- | --- | --- |
| 0 0 1 | 8.1885 | 10.80 | 2 | 61.8 | 29.4 | 18.3 | 39.1 |
| 0 1 0 | 7.9719 | 11.09 | 2 | 38.1 | 10.6 | 4.9 | 2.7 |
| 0 1 1 | 5.9352 | 14.91 | 2 | 46.4 | 8.6 | 12.9 | 10.3 |
| 0 1 −1 | 5.5123 | 16.07 | 2 | 94.4 | 30.6 | 7.7 | 3.2 |
| 1 0 1 | 5.0682 | 17.48 | 2 | 26.7 | 2.1 | 11.9 | 6.4 |
| 1 1 1 | 4.3374 | 20.46 | 2 | 74.4 | 11.6 | 15.0 | 7.5 |
| 1 −1 0 | 4.3227 | 20.53 | 2 | 63.7 | 8.4 | 8.8 | 2.5 |
| 1 −1 1 | 4.2191 | 21.04 | 2 | 42.9 | 3.6 | 14.0 | 6.1 |
| 0 2 0 | 3.9860 | 22.29 | 2 | 99.0 | 17.2 | 22.4 | 14.1 |
| 1 0 −1 | 3.8358 | 23.17 | 2 | 248.9 | 100.0 | 62.1 | 100.0 |
| 1 0 2 | 3.8027 | 23.37 | 2 | 225.4 | 80.5 | 57.7 | 85.0 |
| 0 1 2 | 3.7565 | 23.67 | 2 | 59.2 | 5.4 | 17.9 | 8.0 |
| 0 2 1 | 3.6928 | 24.08 | 2 | 169.1 | 42.6 | 50.0 | 60.2 |
| 0 1 −2 | 3.5374 | 25.15 | 2 | 83.1 | 9.4 | 19.5 | 8.4 |
| −1 1 1 | 3.5205 | 25.28 | 2 | 118.5 | 18.9 | 24.7 | 13.4 |
| 1 1 2 | 3.5111 | 25.35 | 2 | 143.1 | 27.4 | 26.4 | 15.3 |
| 0 2 −1 | 3.4841 | 25.55 | 2 | 116.2 | 17.8 | 36.7 | 28.9 |
| 1 1 −1 | 3.3959 | 26.22 | 2 | 57.1 | 4.1 | 16.3 | 5.4 |
| 1 −1 2 | 3.3584 | 26.52 | 2 | 74.6 | 6.8 | 18.4 | 6.8 |
| 1 2 1 | 3.1806 | 28.03 | 2 | 133.5 | 19.2 | 17.3 | 5.4 |
| 1 −2 0 | 3.1627 | 28.19 | 2 | 136.0 | 19.8 | 23.7 | 10.0 |
| 1 2 0 | 3.1162 | 28.62 | 2 | 177.4 | 32.5 | 35.1 | 21.3 |
| 1 −2 1 | 3.0876 | 28.89 | 2 | 177.4 | 31.9 | 26.1 | 11.6 |
| 0 2 2 | 2.9676 | 30.09 | 2 | 133.6 | 16.6 | 11.3 | 2.0 |
| 1 0 −2 | 2.8036 | 31.89 | 2 | 71.2 | 4.2 | 9.1 | 1.2 |
| 0 2 −2 | 2.7561 | 32.46 | 2 | 165.6 | 21.6 | 24.4 | 8.1 |
| 0 0 3 | 2.7295 | 32.78 | 2 | 81.5 | 5.1 | 6.2 | 0.5 |
| 1 2 −1 | 2.7024 | 33.12 | 2 | 86.9 | 5.7 | 16.4 | 3.5 |
| 1 1 3 | 2.6831 | 33.37 | 2 | 65.4 | 3.2 | 25.8 | 8.6 |
| 2 0 1 | 2.6725 | 33.50 | 2 | 196.1 | 28.3 | 24.9 | 8.0 |
| 0 1 3 | 2.6428 | 33.89 | 2 | 148.1 | 15.7 | 13.7 | 2.4 |
| 0 3 1 | 2.5842 | 34.68 | 2 | 86.5 | 5.1 | 23.3 | 6.6 |
| 1 −1 3 | 2.5736 | 34.83 | 2 | 79.4 | 4.3 | 25.2 | 7.6 |
| 2 0 0 | 2.5471 | 35.21 | 2 | 46.5 | 1.4 | 21.7 | 5.5 |
| 2 −1 1 | 2.5277 | 35.49 | 2 | 36.3 | 0.9 | 26.6 | 8.2 |
| 0 1 −3 | 2.5258 | 35.51 | 2 | 117.5 | 9.0 | 23.8 | 6.5 |
| 2 −1 0 | 2.4371 | 36.85 | 2 | 57.0 | 1.9 | 29.7 | 9.6 |
| 2 1 0 | 2.4156 | 37.19 | 2 | 44.3 | 1.1 | 41.9 | 18.6 |
| 2 −1 2 | 2.3940 | 37.54 | 2 | 109.0 | 6.8 | 23.8 | 5.9 |
| −1 2 2 | 2.3596 | 38.11 | 2 | 64.5 | 2.3 | 32.1 | 10.5 |
| 1 3 0 | 2.3414 | 38.41 | 2 | 82.4 | 3.7 | 21.9 | 4.8 |
| 0 2 3 | 2.3338 | 38.54 | 2 | 42.5 | 1.0 | 25.7 | 6.6 |
| 0 3 2 | 2.3082 | 38.99 | 2 | 73.7 | 2.9 | 24.0 | 5.6 |
| 2 0 −1 | 2.2469 | 40.10 | 2 | 36.7 | 0.7 | 20.8 | 4.0 |
| 1 3 2 | 2.2391 | 40.24 | 2 | 49.8 | 1.2 | 40.2 | 14.9 |
| −1 3 1 | 2.2330 | 40.36 | 2 | 27.5 | 0.4 | 24.2 | 5.4 |
| 1 2 −2 | 2.2321 | 40.38 | 2 | 67.5 | 2.2 | 36.0 | 11.9 |
| 2 −2 1 | 2.2115 | 40.77 | 2 | 77.0 | 2.8 | 24.6 | 5.4 |
| 2 2 2 | 2.1687 | 41.61 | 2 | 81.6 | 3.0 | 45.5 | 18.0 |
| 2 −2 0 | 2.1613 | 41.76 | 2 | 103.6 | 4.9 | 8.5 | 0.6 |
| 0 3 −2 | 2.1574 | 41.84 | 2 | 55.5 | 1.4 | 66.9 | 38.5 |
| 1 0 −3 | 2.1501 | 41.99 | 2 | 69.9 | 2.2 | 31.9 | 8.7 |
| 2 1 −1 | 2.1438 | 42.12 | 2 | 69.3 | 2.1 | 25.4 | 5.5 |
| 1 3 −1 | 2.1387 | 42.22 | 2 | 97.5 | 4.2 | 39.1 | 13.0 |
| 1 0 4 | 2.1364 | 42.27 | 2 | 86.5 | 3.3 | 61.6 | 32.1 |
| 1 −3 2 | 2.1219 | 42.57 | 2 | 94.3 | 3.9 | 23.3 | 4.5 |
| 2 −1 3 | 2.1211 | 42.59 | 2 | 122.4 | 6.5 | 50.6 | 21.4 |
| −1 1 3 | 2.1105 | 42.81 | 2 | 33.6 | 0.5 | 32.3 | 8.6 |
| 2 −2 2 | 2.1096 | 42.83 | 2 | 63.6 | 1.7 | 59.1 | 28.8 |
| 1 1 4 | 2.1011 | 43.02 | 2 | 77.0 | 2.5 | 23.5 | 4.5 |
| 1 1 −3 | 2.0430 | 44.30 | 2 | 119.9 | 5.7 | 41.3 | 13.3 |
| 1 −1 4 | 2.0281 | 44.64 | 2 | 148.6 | 8.6 | 52.0 | 20.8 |
| 0 4 0 | 1.9930 | 45.47 | 2 | 207.2 | 16.1 | 72.3 | 38.9 |
| 1 3 3 | 1.9892 | 45.57 | 2 | 141.5 | 7.5 | 28.5 | 6.0 |
| −1 3 2 | 1.9880 | 45.59 | 2 | 152.6 | 8.7 | 42.8 | 13.6 |
| −2 2 1 | 1.9862 | 45.64 | 2 | 163.6 | 9.9 | 49.9 | 18.4 |
| 2 2 3 | 1.9856 | 45.65 | 2 | 155.2 | 8.9 | 48.7 | 17.5 |
| 0 4 1 | 1.9702 | 46.03 | 2 | 85.2 | 2.6 | 61.2 | 27.3 |
| 0 1 −4 | 1.9484 | 46.57 | 2 | 66.0 | 1.5 | 25.2 | 4.5 |
| −1 2 3 | 1.9456 | 46.65 | 2 | 140.0 | 6.9 | 44.3 | 14.0 |
| 1 2 4 | 1.9410 | 46.76 | 2 | 120.1 | 5.1 | 34.7 | 8.6 |
| 2 2 −1 | 1.9297 | 47.05 | 2 | 192.8 | 12.9 | 71.6 | 36.0 |
| 2 0 −2 | 1.9179 | 47.36 | 2 | 171.4 | 10.0 | 71.4 | 35.4 |
| 2 −2 3 | 1.9077 | 47.63 | 2 | 160.1 | 8.6 | 39.7 | 10.9 |
| 2 0 4 | 1.9013 | 47.80 | 2 | 108.9 | 4.0 | 57.6 | 22.7 |
| 2 3 1 | 1.8920 | 48.05 | 2 | 47.7 | 0.8 | 25.5 | 4.4 |
| −2 1 2 | 1.8846 | 48.25 | 2 | 146.9 | 7.1 | 40.1 | 10.8 |
| 0 2 4 | 1.8782 | 48.42 | 2 | 35.4 | 0.4 | 29.0 | 5.6 |
| 2 −3 1 | 1.8768 | 48.47 | 2 | 72.5 | 1.7 | 35.0 | 8.2 |
| 1 4 1 | 1.8743 | 48.53 | 2 | 88.6 | 2.5 | 32.8 | 7.2 |
| 2 1 4 | 1.8738 | 48.55 | 2 | 183.5 | 10.9 | 54.2 | 19.6 |
| 1 −4 0 | 1.8657 | 48.77 | 2 | 96.6 | 3.0 | 44.7 | 13.2 |
| 2 3 2 | 1.8625 | 48.86 | 2 | 145.8 | 6.8 | 42.3 | 11.8 |
| 1 −3 3 | 1.8604 | 48.92 | 2 | 91.7 | 2.7 | 30.5 | 6.1 |
| 2 −3 0 | 1.8530 | 49.13 | 2 | 116.9 | 4.3 | 38.3 | 9.6 |
| 1 4 0 | 1.8465 | 49.31 | 2 | 95.8 | 2.9 | 31.0 | 6.2 |
| 0 4 2 | 1.8464 | 49.31 | 2 | 95.6 | 2.8 | 51.8 | 17.4 |
| 2 1 −2 | 1.8455 | 49.34 | 2 | 141.0 | 6.2 | 63.2 | 25.9 |
| 1 2 −3 | 1.8433 | 49.40 | 2 | 114.2 | 4.0 | 26.3 | 4.5 |
| 0 3 −3 | 1.8374 | 49.57 | 2 | 103.3 | 3.3 | 33.6 | 7.3 |
| 1 −2 4 | 1.8299 | 49.79 | 2 | 113.2 | 3.9 | 34.5 | 7.6 |
| 2 −1 4 | 1.8260 | 49.90 | 2 | 128.9 | 5.0 | 51.6 | 16.9 |
| 1 4 2 | 1.8083 | 50.43 | 2 | 144.7 | 6.2 | 34.5 | 7.4 |
| −1 4 1 | 1.8028 | 50.59 | 2 | 203.6 | 12.2 | 80.2 | 40.0 |
| 0 2 −4 | 1.7687 | 51.64 | 2 | 77.6 | 1.7 | 33.4 | 6.7 |
| −2 3 1 | 1.7450 | 52.39 | 2 | 59.5 | 1.0 | 35.6 | 7.4 |
| 1 4 −1 | 1.7361 | 52.68 | 2 | 144.3 | 5.6 | 42.5 | 10.5 |
| 3 1 2 | 1.7334 | 52.77 | 2 | 70.9 | 1.3 | 27.0 | 4.2 |
| 3 −1 1 | 1.7306 | 52.86 | 2 | 95.2 | 2.4 | 31.2 | 5.6 |
| 1 3 4 | 1.7256 | 53.02 | 2 | 157.2 | 6.5 | 65.4 | 24.6 |
| 1 −4 2 | 1.7251 | 53.04 | 2 | 139.0 | 5.1 | 44.5 | 11.4 |
| −1 1 4 | 1.7121 | 53.48 | 2 | 147.1 | 5.6 | 32.9 | 6.1 |
| 1 1 5 | 1.7051 | 53.72 | 2 | 168.7 | 7.3 | 56.6 | 18.1 |
| 3 0 0 | 1.6981 | 53.95 | 2 | 223.6 | 12.7 | 88.5 | 43.8 |
| 2 2 −2 | 1.6980 | 53.96 | 2 | 82.4 | 1.7 | 35.7 | 7.1 |
| 3 0 3 | 1.6894 | 54.25 | 2 | 163.6 | 6.7 | 65.3 | 23.7 |
| 2 3 −1 | 1.6879 | 54.30 | 2 | 29.6 | 0.2 | 30.9 | 5.3 |
| 0 3 4 | 1.6829 | 54.48 | 2 | 114.0 | 3.2 | 31.2 | 5.4 |
| 2 −3 3 | 1.6696 | 54.95 | 2 | 87.7 | 1.9 | 46.2 | 11.6 |
| 1 1 −4 | 1.6649 | 55.12 | 2 | 153.1 | 5.7 | 57.7 | 18.0 |
| 3 1 3 | 1.6630 | 55.19 | 2 | 153.6 | 5.7 | 51.5 | 14.3 |
| 1 −1 5 | 1.6550 | 55.48 | 2 | 146.0 | 5.1 | 58.1 | 18.0 |
| 3 2 2 | 1.6270 | 56.52 | 2 | 121.6 | 3.4 | 31.1 | 5.0 |
| −1 2 4 | 1.6253 | 56.58 | 2 | 70.5 | 1.1 | 40.5 | 8.5 |
| 3 2 1 | 1.6199 | 56.79 | 2 | 136.1 | 4.2 | 42.3 | 9.2 |
| 2 0 5 | 1.6184 | 56.85 | 2 | 64.5 | 0.9 | 30.1 | 4.7 |
| 1 −3 4 | 1.6104 | 57.15 | 2 | 122.9 | 3.4 | 33.4 | 5.7 |
| 3 −2 2 | 1.6078 | 57.25 | 2 | 149.8 | 5.0 | 26.8 | 3.7 |
| 2 1 5 | 1.6059 | 57.33 | 2 | 77.4 | 1.3 | 33.0 | 5.5 |
| 2 4 1 | 1.6039 | 57.41 | 2 | 158.5 | 5.5 | 49.3 | 12.3 |
| 2 −4 1 | 1.5915 | 57.90 | 2 | 162.3 | 5.7 | 43.4 | 9.4 |
| −2 3 2 | 1.5903 | 57.94 | 2 | 60.2 | 0.8 | 28.6 | 4.1 |
| 2 3 4 | 1.5899 | 57.96 | 2 | 58.2 | 0.7 | 32.1 | 5.2 |
| 0 1 −5 | 1.5814 | 58.30 | 2 | 146.4 | 4.6 | 59.8 | 17.7 |
| 1 −4 3 | 1.5711 | 58.72 | 2 | 97.3 | 2.0 | 36.5 | 6.5 |
| 2 4 0 | 1.5581 | 59.26 | 2 | 94.0 | 1.8 | 42.8 | 8.8 |
| −3 1 1 | 1.5495 | 59.62 | 2 | 67.4 | 0.9 | 28.9 | 4.0 |
| 3 1 4 | 1.5427 | 59.91 | 2 | 49.9 | 0.5 | 31.2 | 4.6 |
| 1 −2 5 | 1.5378 | 60.12 | 2 | 42.4 | 0.4 | 29.2 | 4.0 |
| 1 −5 0 | 1.5283 | 60.53 | 2 | 73.7 | 1.1 | 36.4 | 6.2 |
| 0 5 2 | 1.5242 | 60.71 | 2 | 69.1 | 0.9 | 32.7 | 5.0 |
| −2 4 1 | 1.5166 | 61.05 | 2 | 61.2 | 0.7 | 31.8 | 4.7 |
| 1 5 2 | 1.5013 | 61.74 | 2 | 121.2 | 2.7 | 40.1 | 7.3 |
| −1 5 1 | 1.4969 | 61.94 | 2 | 111.2 | 2.3 | 49.2 | 10.9 |
| −1 3 4 | 1.4950 | 62.03 | 2 | 86.9 | 1.4 | 42.1 | 8.0 |
| 1 3 5 | 1.4928 | 62.13 | 2 | 73.4 | 1.0 | 43.9 | 8.7 |
| −3 2 1 | 1.4757 | 62.93 | 2 | 92.3 | 1.5 | 42.1 | 7.8 |
| 3 2 −1 | 1.4475 | 64.30 | 2 | 67.1 | 0.8 | 40.7 | 7.1 |
| 0 3 5 | 1.4426 | 64.55 | 2 | 146.9 | 3.7 | 49.8 | 10.6 |
| 1 1 6 | 1.4268 | 65.35 | 2 | 86.4 | 1.2 | 36.6 | 5.6 |
| 0 5 3 | 1.4232 | 65.53 | 2 | 162.1 | 4.3 | 55.1 | 12.7 |
| 1 4 −3 | 1.4167 | 65.87 | 2 | 103.5 | 1.7 | 31.2 | 4.0 |
| −2 4 2 | 1.4149 | 65.97 | 2 | 123.5 | 2.5 | 44.1 | 8.0 |
| 3 −1 5 | 1.3779 | 67.98 | 2 | 119.3 | 2.2 | 33.6 | 4.5 |
| 2 5 1 | 1.3741 | 68.19 | 2 | 67.5 | 0.7 | 37.6 | 5.6 |
| 2 1 −4 | 1.3669 | 68.60 | 2 | 104.5 | 1.6 | 34.8 | 4.7 |
| 2 −1 6 | 1.3550 | 69.29 | 2 | 129.0 | 2.4 | 47.9 | 8.9 |
| 1 4 5 | 1.3505 | 69.56 | 2 | 36.2 | 0.2 | 34.4 | 4.5 |
| 0 3 −5 | 1.3504 | 69.56 | 2 | 154.3 | 3.5 | 52.5 | 10.6 |
| 1 −5 3 | 1.3450 | 69.88 | 2 | 33.6 | 0.2 | 44.5 | 7.6 |

### Limits

As a test, six supercells were drawn from the harmonic phonons' own distribution of displacements, with zero-point motion. This is the rms force that the harmonic constants miss in them, as a share of the whole, at the first of 100, 300 and 600 K where it passes 40%. The test's supercell is smaller than the phonons', and has harmonic constants of its own. A large share need not shift an element's mean frequency much.

| T (K) | All atoms of S31 | F | Ge | La | Yb |
| --- | --- | --- | --- | --- | --- |
| 600 | 36% | 37% | 32% | 41% | 35% |

Texture, absorption, anomalous scattering and diffuse scattering are left out. The neutron pattern is the nuclei's alone, with no magnetic lines. With the force constants interpolated between the supercell's own wave vectors, S31 has imaginary modes down to 0.26i THz, which are left out of any sum that meets them. At q = (−1/12, 1/12, −1/12) in the conventional cell's reciprocal axes, interpolation gives 0.26i THz, and a supercell that holds that wave vector gives 0.40 THz. So that mode is an artefact of the interpolation. For La in S31 41% of the rms force isn't harmonic at 600 K, so that element's motion is rough from there. No separate long-range electric term is added to the phonons, so the splitting of longitudinal from transverse optical modes is missing at Γ and rough near it.

## Local structure and the atoms' vibrations of polymorph S31

The phonons here are calculated in the learned interatomic potential that was used for the structure search.

Total scattering and X-ray absorption fine structure see distances between atoms, blurred by vibration. Neighbours tend to move together, so the blur is less than their separate motions would give. For two atoms joined by the unit vector d, the mean square relative displacement is σ² = d·U₁·d + d·U₂·d − 2⟨(d·u₁)(d·u₂)⟩, where U is an atom's own mean square displacement and the last term is summed over all the phonons with their phases.

### Polymorph S31

The phonons are the learned potential's, from a supercell of 2750 atoms and a mesh of 12×8×8 wave vectors. Distances are those of its static structure, with no thermal expansion.

#### Near contacts

Each row is a set of contacts that symmetry makes equal, in the first shell of its two elements. Two elements are listed if their shortest distance is within 1.25 times the larger of their nearest-neighbour distances. A shell ends at the widest gap in their distances that begins within 1.35 times the shortest. σ² is in Å². The last column is the share of the two atoms' separate motion at 300 K that their moving together removes.

| Pair | Length (Å) | In the primitive cell | σ² at 20 K | σ² at 100 K | σ² at 200 K | σ² at 300 K | σ² at 450 K | σ² at 600 K | Correlation |
| --- | --- | --- | --- | --- | --- | --- | --- | --- | --- |
| Ge–F | 1.766 | 1 | 0.0019 | 0.0019 | 0.0020 | 0.0022 | 0.0026 | 0.0032 | 90% |
| Ge–F | 1.768 | 1 | 0.0019 | 0.0019 | 0.0020 | 0.0022 | 0.0026 | 0.0032 | 86% |
| Ge–F | 1.777 | 1 | 0.0019 | 0.0020 | 0.0021 | 0.0023 | 0.0029 | 0.0035 | 83% |
| Ge–F | 1.779 | 1 | 0.0019 | 0.0019 | 0.0020 | 0.0022 | 0.0027 | 0.0033 | 86% |
| Ge–F | 1.788 | 1 | 0.0020 | 0.0020 | 0.0021 | 0.0023 | 0.0029 | 0.0035 | 86% |
| Ge–F | 1.789 | 1 | 0.0020 | 0.0020 | 0.0021 | 0.0023 | 0.0029 | 0.0035 | 81% |
| Ge–F | 1.792 | 1 | 0.0020 | 0.0020 | 0.0021 | 0.0024 | 0.0029 | 0.0036 | 84% |
| Ge–F | 1.802 | 1 | 0.0020 | 0.0021 | 0.0022 | 0.0025 | 0.0031 | 0.0038 | 88% |
| Ge–F | 1.802 | 1 | 0.0021 | 0.0021 | 0.0022 | 0.0025 | 0.0031 | 0.0037 | 85% |
| Ge–F | 1.803 | 1 | 0.0020 | 0.0021 | 0.0022 | 0.0025 | 0.0031 | 0.0038 | 84% |
| Ge–F | 1.803 | 1 | 0.0020 | 0.0021 | 0.0022 | 0.0025 | 0.0031 | 0.0038 | 85% |
| Ge–F | 1.807 | 1 | 0.0021 | 0.0022 | 0.0024 | 0.0028 | 0.0035 | 0.0044 | 81% |
| Ge–F | 1.853 | 1 | 0.0023 | 0.0024 | 0.0026 | 0.0030 | 0.0038 | 0.0048 | 88% |
| Ge–F | 1.870 | 1 | 0.0024 | 0.0024 | 0.0027 | 0.0032 | 0.0042 | 0.0052 | 85% |
| Ge–F | 1.885 | 1 | 0.0025 | 0.0025 | 0.0029 | 0.0034 | 0.0045 | 0.0056 | 86% |
| La–F | 2.292 | 1 | 0.0027 | 0.0028 | 0.0035 | 0.0043 | 0.0059 | 0.0076 | 76% |
| La–F | 2.301 | 1 | 0.0028 | 0.0029 | 0.0035 | 0.0044 | 0.0060 | 0.0077 | 76% |
| La–F | 2.362 | 1 | 0.0030 | 0.0032 | 0.0040 | 0.0051 | 0.0071 | 0.0091 | 70% |
| La–F | 2.427 | 1 | 0.0030 | 0.0034 | 0.0047 | 0.0062 | 0.0087 | 0.0113 | 69% |
| La–F | 2.441 | 1 | 0.0029 | 0.0035 | 0.0050 | 0.0068 | 0.0096 | 0.0125 | 59% |
| La–F | 2.463 | 1 | 0.0032 | 0.0037 | 0.0051 | 0.0068 | 0.0097 | 0.0126 | 60% |
| La–F | 2.464 | 1 | 0.0034 | 0.0038 | 0.0050 | 0.0067 | 0.0094 | 0.0123 | 64% |
| La–F | 2.805 | 1 | 0.0077 | 0.0144 | 0.0258 | 0.0378 | 0.0560 | 0.0744 | −8% |
| Yb–F | 2.101 | 1 | 0.0023 | 0.0023 | 0.0027 | 0.0032 | 0.0043 | 0.0054 | 82% |
| Yb–F | 2.132 | 1 | 0.0024 | 0.0025 | 0.0029 | 0.0036 | 0.0047 | 0.0060 | 75% |
| Yb–F | 2.133 | 1 | 0.0024 | 0.0025 | 0.0030 | 0.0036 | 0.0049 | 0.0062 | 78% |
| Yb–F | 2.145 | 1 | 0.0025 | 0.0026 | 0.0031 | 0.0038 | 0.0051 | 0.0065 | 78% |
| Yb–F | 2.148 | 1 | 0.0025 | 0.0026 | 0.0031 | 0.0039 | 0.0052 | 0.0066 | 75% |
| Yb–F | 2.152 | 1 | 0.0025 | 0.0027 | 0.0032 | 0.0040 | 0.0055 | 0.0070 | 76% |
| Yb–F | 2.182 | 1 | 0.0026 | 0.0028 | 0.0035 | 0.0044 | 0.0061 | 0.0078 | 77% |
| Yb–F | 2.185 | 1 | 0.0027 | 0.0028 | 0.0035 | 0.0045 | 0.0061 | 0.0079 | 80% |
| Yb–F | 2.265 | 1 | 0.0028 | 0.0032 | 0.0044 | 0.0058 | 0.0081 | 0.0105 | 64% |
| Yb–F | 2.271 | 1 | 0.0026 | 0.0031 | 0.0043 | 0.0058 | 0.0081 | 0.0105 | 55% |
| Yb–F | 2.273 | 1 | 0.0029 | 0.0034 | 0.0047 | 0.0062 | 0.0088 | 0.0114 | 66% |
| Yb–F | 2.285 | 1 | 0.0028 | 0.0033 | 0.0046 | 0.0061 | 0.0086 | 0.0112 | 65% |
| Yb–F | 2.417 | 1 | 0.0039 | 0.0054 | 0.0085 | 0.0119 | 0.0172 | 0.0226 | 32% |
| Yb–F | 2.425 | 1 | 0.0039 | 0.0057 | 0.0091 | 0.0129 | 0.0188 | 0.0248 | 37% |
| Yb–F | 2.454 | 1 | 0.0041 | 0.0060 | 0.0098 | 0.0138 | 0.0202 | 0.0266 | 23% |
| Yb–F | 2.528 | 1 | 0.0043 | 0.0079 | 0.0137 | 0.0198 | 0.0291 | 0.0385 | −1% |

Where a shell is narrow, a measurement sees its thermal σ² and the static variance of its lengths added together. By kind, and split at any gap of over 0.2 Å, these are:

| Pair | Contacts in the primitive cell | Mean length (Å) | Static variance (Å²) | Thermal σ² at 20 K (Å²) | At 300 K | Range of lengths (Å) | Range of σ² at 300 K |
| --- | --- | --- | --- | --- | --- | --- | --- |
| Ge–F | 15 | 1.806 | 0.0012 | 0.0021 | 0.0025 | 1.766 to 1.885 | 0.0022 to 0.0034 |
| La–F from 2.29 Å | 7 | 2.393 | 0.0047 | 0.0030 | 0.0058 | 2.292 to 2.464 | 0.0043 to 0.0068 |
| La–F from 2.81 Å | 1 | 2.805 | 0.0000 | 0.0077 | 0.0378 | 2.805 to 2.805 | 0.0378 to 0.0378 |
| Yb–F | 16 | 2.256 | 0.0168 | 0.0030 | 0.0071 | 2.101 to 2.528 | 0.0032 to 0.0198 |

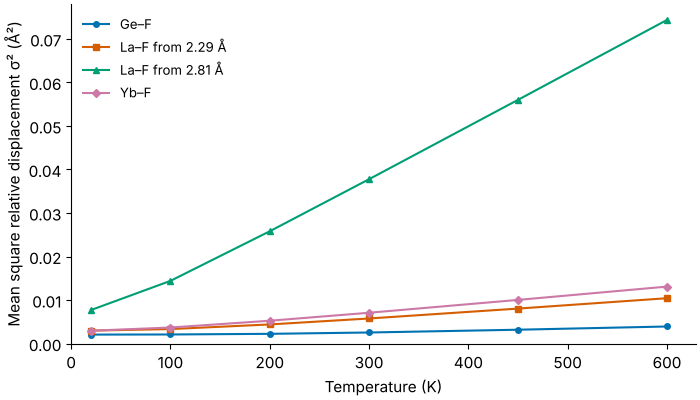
The mean σ² of each kind of near contact in S31. A stiff bond has a small value that rises slowly.

#### Pair distribution

Every pair within 13.5 Å adds a Gaussian of variance σ² at its distance. With ρᵢⱼ(r) the pairs of two elements per Å and per atom, each counted from both of its atoms, ρ the atoms per Å³ and w an element's weight, G(r) = Σ wᵢ·wⱼ·ρᵢⱼ(r)/(⟨w⟩²·r) − 4πr·ρ. Here ρ = 1/13.864. For X-rays w is taken as the atomic number, and for neutrons it is the natural element's scattering length in pymatgen's table. At 300 K, in 1/Å²:

| r (Å) | X-rays | neutrons |
| --- | --- | --- |
| 1.20 | −1.09 | −1.09 |
| 1.30 | −1.18 | −1.18 |
| 1.40 | −1.27 | −1.27 |
| 1.50 | −1.36 | −1.36 |
| 1.60 | −1.45 | −1.45 |
| 1.70 | −0.75 | −0.54 |
| 1.80 | 2.17 | 3.19 |
| 1.90 | −0.77 | −0.52 |
| 2.00 | −1.46 | −1.48 |
| 2.10 | 0.90 | 0.56 |
| 2.20 | 1.49 | 1.04 |
| 2.30 | 0.88 | 0.49 |
| 2.40 | 0.53 | 0.91 |
| 2.50 | 0.25 | 2.05 |
| 2.60 | −0.71 | 1.49 |
| 2.70 | −1.42 | 0.27 |
| 2.80 | −1.69 | −0.26 |
| 2.90 | −1.88 | −0.66 |
| 3.00 | −2.11 | −1.20 |
| 3.10 | −2.34 | −1.70 |
| 3.20 | −2.49 | −2.01 |
| 3.30 | −2.53 | −2.12 |
| 3.40 | −2.51 | −2.09 |
| 3.50 | −2.22 | −1.66 |
| 3.60 | −1.53 | −1.04 |
| 3.70 | −0.83 | −0.83 |
| 3.80 | 0.82 | 0.12 |
| 3.90 | 3.83 | 1.56 |
| 4.00 | 7.13 | 2.76 |
| 4.10 | 6.95 | 2.64 |
| 4.20 | 3.26 | 1.54 |
| 4.30 | 1.19 | 0.95 |
| 4.40 | −0.14 | 0.58 |
| 4.50 | −0.73 | 0.28 |
| 4.60 | −0.69 | 0.12 |
| 4.70 | −0.24 | 0.26 |
| 4.80 | −0.25 | 0.23 |
| 4.90 | −0.91 | −0.14 |
| 5.00 | −1.34 | −0.37 |
| 5.10 | −1.05 | −0.25 |
| 5.20 | 0.12 | 0.13 |
| 5.30 | 1.22 | 0.42 |
| 5.40 | 0.37 | 0.04 |
| 5.50 | −0.87 | −0.42 |
| 5.60 | −0.82 | −0.26 |
| 5.70 | −0.19 | 0.19 |
| 5.80 | 0.08 | 0.35 |
| 5.90 | −0.07 | 0.10 |
| 6.00 | −0.04 | −0.20 |
| 6.10 | −0.01 | −0.52 |
| 6.20 | 0.13 | −0.68 |
| 6.30 | −0.09 | −0.71 |
| 6.40 | −0.80 | −0.76 |
| 6.50 | −0.99 | −0.65 |
| 6.60 | −0.16 | −0.20 |
| 6.70 | 0.29 | 0.19 |
| 6.80 | −0.54 | 0.13 |
| 6.90 | −1.10 | −0.01 |
| 7.00 | −0.94 | −0.13 |
| 7.10 | −0.94 | −0.41 |
| 7.20 | −1.30 | −0.74 |
| 7.30 | −1.55 | −0.89 |
| 7.40 | −0.93 | −0.66 |
| 7.50 | 0.00 | −0.28 |
| 7.60 | 0.03 | −0.07 |
| 7.70 | −0.14 | 0.12 |
| 7.80 | 0.82 | 0.61 |
| 7.90 | 1.66 | 0.93 |
| 8.00 | 0.95 | 0.64 |

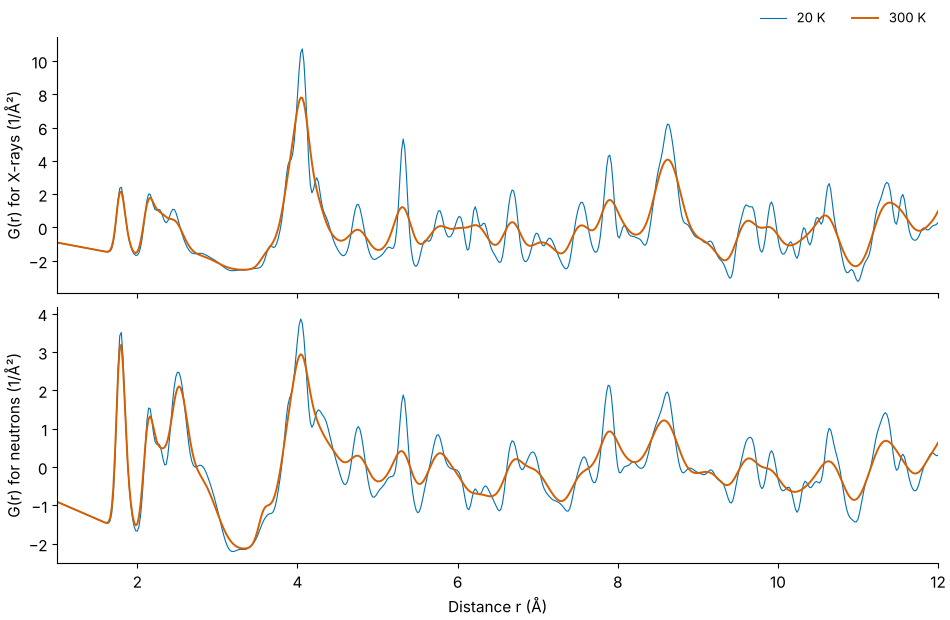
The reduced pair distribution function of S31 at 20 and 300 K, weighted for X-rays and for neutrons. The peaks' widths come from harmonic vibration alone, with no instrument's blur.

#### Kinetic energies and isotopes

An atom's kinetic energy K is half of its share of every mode's energy, and its mean force constant is its mass times its mean square angular frequency. K exceeds the classical 3kT/2 by an amount that, when hot, goes as the force constant over the mass, so among one element's sites the stiffest draws the heavy isotopes most. Modes too soft to count elsewhere are given their classical energy here. For a nominal isotope one unit heavier than the element's mean mass m, whether or not it has one, ln β = (K/kT − 3/2)/(m + 1), to first order in the mass. For the first site below at 300 K that is (49.082/25.852 − 1.5)/(19.00 + 1) = 19.93×10⁻³. Between two phases at equilibrium the difference of their 1000 ln β is the vibrational part of the fractionation, per thousand. In the heaviest elements the nucleus's size matters more.

| Element | Atoms | Nearest neighbour (Å) | K at 20 K (meV) | K at 300 K | K at 600 K | Force constant (N/m) | 1000 ln β at 300 K | At 600 K |
| --- | --- | --- | --- | --- | --- | --- | --- | --- |
| F | 1 | 1.768 | 32.061 | 49.082 | 83.092 | 171 | 19.93 | 5.35 |
| F | 1 | 1.802 | 32.191 | 48.959 | 82.983 | 167 | 19.69 | 5.25 |
| F | 1 | 1.788 | 31.144 | 48.708 | 82.880 | 165 | 19.21 | 5.15 |
| F | 1 | 1.807 | 30.975 | 48.568 | 82.787 | 162 | 18.94 | 5.06 |
| F | 1 | 1.779 | 31.704 | 49.104 | 83.114 | 172 | 19.97 | 5.38 |
| F | 1 | 1.885 | 25.344 | 45.661 | 81.187 | 112 | 13.31 | 3.51 |
| F | 1 | 1.803 | 31.465 | 48.661 | 82.833 | 163 | 19.12 | 5.10 |
| F | 1 | 2.101 | 28.905 | 46.912 | 81.838 | 131 | 15.73 | 4.14 |
| F | 1 | 1.789 | 31.227 | 48.789 | 82.941 | 167 | 19.36 | 5.21 |
| F | 1 | 1.853 | 27.055 | 46.373 | 81.557 | 123 | 14.69 | 3.87 |
| F | 1 | 2.145 | 25.509 | 45.402 | 81.025 | 106 | 12.81 | 3.35 |
| F | 1 | 1.792 | 30.127 | 48.301 | 82.663 | 158 | 18.42 | 4.94 |
| F | 1 | 2.132 | 26.399 | 45.739 | 81.194 | 111 | 13.46 | 3.52 |
| F | 1 | 1.802 | 30.064 | 48.015 | 82.481 | 152 | 17.87 | 4.76 |
| F | 1 | 1.777 | 31.483 | 48.738 | 82.889 | 165 | 19.26 | 5.16 |
| F | 1 | 2.133 | 28.104 | 46.367 | 81.532 | 122 | 14.68 | 3.85 |
| F | 1 | 1.766 | 31.552 | 48.958 | 83.034 | 170 | 19.69 | 5.30 |
| F | 1 | 1.870 | 25.791 | 45.909 | 81.327 | 116 | 13.79 | 3.65 |
| F | 1 | 1.803 | 31.778 | 48.821 | 82.918 | 166 | 19.43 | 5.19 |
| Ge | 1 | 1.853 | 17.958 | 42.773 | 79.648 | 245 | 2.10 | 0.55 |
| Ge | 1 | 1.777 | 30.581 | 48.662 | 82.864 | 628 | 5.19 | 1.39 |
| Ge | 1 | 1.766 | 30.083 | 48.617 | 82.850 | 627 | 5.17 | 1.39 |
| La | 1 | 2.292 | 13.590 | 40.899 | 78.642 | 241 | 0.59 | 0.15 |
| Yb | 1 | 2.132 | 13.013 | 40.794 | 78.590 | 286 | 0.45 | 0.11 |
| Yb | 1 | 2.101 | 12.810 | 40.715 | 78.548 | 274 | 0.43 | 0.11 |

### Limits

As a test, six supercells were drawn from the harmonic phonons' own distribution of displacements, with zero-point motion. This is the rms force that the harmonic constants miss in them, as a share of the whole, at the first of 100, 300 and 600 K where it passes 40%. The test's supercell is smaller than the phonons', and has harmonic constants of its own. A large share need not shift an element's mean frequency much.

| T (K) | All atoms of S31 | F | Ge | La | Yb |
| --- | --- | --- | --- | --- | --- |
| 600 | 36% | 37% | 32% | 41% | 35% |

The motion is harmonic, so the peaks are symmetric. These values have no error bar of their own. With the force constants interpolated between the supercell's own wave vectors, S31 has imaginary modes down to 0.26i THz, which are left out of any sum that meets them. At q = (−1/12, 1/12, −1/12) in the conventional cell's reciprocal axes, interpolation gives 0.26i THz, and a supercell that holds that wave vector gives 0.40 THz. So that mode is an artefact of the interpolation. The potential has no spins, so magnetic order, its heat capacity and its coupling to the lattice are left out. For La in S31 41% of the rms force isn't harmonic at 600 K, so that element's motion is rough from there. No separate long-range electric term is added to the phonons, so the splitting of longitudinal from transverse optical modes is missing at Γ and rough near it.

## Optical properties of LaYb2Ge3F19 in polymorph S31

It is one ordered structure, in space group P1.

#### Set-up

The cell has 25 atoms, and these vectors in Å, which fix the axes x, y and z and all fractional coordinates: a₁ = (5.2765, 0.0012, -0.0127); a₂ = (0.1052, 7.9723, 0.0186); a₃ = (2.6047, 0.6006, 8.0983). The ground state is that of r²SCAN+rVV10 in VASP, at 600 eV on a 5×3×3 mesh, with 234 valence electrons. A Hubbard U − J of 6.9 eV on the f shell of Yb is added, as calculated in VASP for this composition, chosen within the range tried to match HSE06's gap, and the structure is kept as it was relaxed, without a U and with the relaxation's own spins. The spins are in the lowest collinear order that was found for a cell of 25 atoms, with opposed sublattices.

```
       N       E                     dE             d eps       ncg     rms          rms(c)
DAV:   1     0.663799931618E+04    0.66380E+04   -0.80329E+04 24062   0.836E+03
DAV:   2     0.282220364440E+04   -0.38158E+04   -0.33093E+04 18234   0.249E+03
DAV:   3     0.501619123052E+03   -0.23206E+04   -0.20674E+04 19970   0.866E+02
DAV:   4    -0.226354914685E+03   -0.72797E+03   -0.69024E+03 21650   0.467E+02
DAV:   5    -0.337717614555E+03   -0.11136E+03   -0.10961E+03 26696   0.205E+02
DAV:   6    -0.348280064226E+03   -0.10562E+02   -0.10507E+02 26800   0.705E+01    0.397E+02
DAV:   7    -0.280777109975E+03    0.67503E+02   -0.37266E+01 26488   0.574E+01    0.286E+02
DAV:   8    -0.277750950082E+03    0.30262E+01   -0.14915E+01 26816   0.677E+01    0.138E+02
DAV:   9    -0.275160048223E+03    0.25909E+01   -0.75154E+00 26792   0.433E+01    0.114E+02
DAV:  10    -0.273578490751E+03    0.15816E+01   -0.56287E+00 26808   0.383E+01    0.682E+01
DAV:  11    -0.273047878209E+03    0.53061E+00   -0.35990E+00 26832   0.670E+01    0.682E+01
DAV:  12    -0.273454209573E+03   -0.40633E+00   -0.37834E+00 26752   0.668E+01    0.702E+01
DAV:  13    -0.274176921890E+03   -0.72271E+00   -0.10432E+00 26768   0.195E+01    0.641E+01
DAV:  14    -0.275571182960E+03   -0.13943E+01   -0.48053E-01 24296   0.667E+01    0.495E+01
DAV:  15    -0.271931309592E+03    0.36399E+01   -0.19877E+00 21736   0.210E+02    0.777E+01
DAV:  16    -0.272355424158E+03   -0.42411E+00   -0.10412E+01 26744   0.922E+01    0.113E+02
DAV:  17    -0.273853320982E+03   -0.14979E+01   -0.62912E+00 26376   0.180E+01    0.967E+01
DAV:  18    -0.275128802998E+03   -0.12755E+01   -0.11420E+00 26448   0.262E+01    0.710E+01
DAV:  19    -0.275250719382E+03   -0.12192E+00   -0.35484E-01 25312   0.472E+00    0.658E+01
DAV:  20    -0.276104340522E+03   -0.85362E+00   -0.80575E-02 25496   0.160E+01    0.581E+01
DAV:  21    -0.276447360891E+03   -0.34302E+00   -0.10935E-01 23480   0.298E+01    0.629E+01
DAV:  22    -0.276877373860E+03   -0.43001E+00   -0.19108E-01 20704   0.501E+01    0.755E+01
DAV:  23    -0.276686187513E+03    0.19119E+00   -0.25166E-01 20384   0.503E+01    0.632E+01
DAV:  24    -0.276598268071E+03    0.87919E-01   -0.13595E-01 24208   0.252E+01    0.600E+01
DAV:  25    -0.276421389844E+03    0.17688E+00   -0.52049E-01 25120   0.462E+01    0.505E+01
DAV:  26    -0.276369331547E+03    0.52058E-01   -0.68106E-01 26736   0.138E+01    0.405E+01
DAV:  27    -0.276461776364E+03   -0.92445E-01   -0.17604E-01 25800   0.122E+01    0.352E+01
DAV:  28    -0.276458275343E+03    0.35010E-02   -0.58132E-02 24616   0.116E+01    0.287E+01
DAV:  29    -0.276426721842E+03    0.31554E-01   -0.87097E-02 19968   0.431E+01    0.230E+01
DAV:  30    -0.276453648607E+03   -0.26927E-01   -0.91389E-02 22744   0.282E+01    0.172E+01
DAV:  31    -0.276499675574E+03   -0.46027E-01   -0.18505E-01 26328   0.971E+00    0.135E+01
DAV:  32    -0.276514797715E+03   -0.15122E-01   -0.10635E-01 26072   0.208E+00    0.123E+01
DAV:  33    -0.276515245384E+03   -0.44767E-03   -0.20720E-02 26848   0.199E+00    0.125E+01
DAV:  34    -0.276517095465E+03   -0.18501E-02   -0.37654E-03 26320   0.321E+00    0.122E+01
DAV:  35    -0.276516720628E+03    0.37484E-03   -0.41762E-03 25120   0.440E+00    0.123E+01
DAV:  36    -0.276518465700E+03   -0.17451E-02   -0.37057E-03 26848   0.135E+00    0.124E+01
DAV:  37    -0.276529608656E+03   -0.11143E-01   -0.60002E-03 26768   0.290E+00    0.128E+01
DAV:  38    -0.276506256402E+03    0.23352E-01   -0.13337E-02 25072   0.107E+01    0.112E+01
DAV:  39    -0.276505498231E+03    0.75817E-03   -0.77135E-03 25120   0.262E+00    0.115E+01
DAV:  40    -0.276506223098E+03   -0.72487E-03   -0.42025E-03 26648   0.156E+00    0.116E+01
DAV:  41    -0.276498736068E+03    0.74870E-02   -0.55697E-03 25944   0.541E+00    0.119E+01
DAV:  42    -0.276483686018E+03    0.15050E-01   -0.11579E-02 21080   0.105E+01    0.123E+01
DAV:  43    -0.276468284646E+03    0.15401E-01   -0.20533E-02 20432   0.182E+01    0.151E+01
DAV:  44    -0.276470166410E+03   -0.18818E-02   -0.34256E-02 25352   0.123E+01    0.175E+01
DAV:  45    -0.276479681179E+03   -0.95148E-02   -0.34384E-02 26664   0.933E+00    0.131E+01
DAV:  46    -0.276483636557E+03   -0.39554E-02   -0.33966E-02 26696   0.477E+00    0.112E+01
DAV:  47    -0.276485292704E+03   -0.16561E-02   -0.21199E-02 25680   0.114E+00    0.112E+01
DAV:  48    -0.276485460009E+03   -0.16731E-03   -0.25954E-03 26664   0.193E+00    0.103E+01
DAV:  49    -0.276486760773E+03   -0.13008E-02   -0.42224E-03 25816   0.169E+00    0.104E+01
DAV:  50    -0.276489212747E+03   -0.24520E-02   -0.10977E-03 25656   0.194E+00    0.969E+00
DAV:  51    -0.276494213935E+03   -0.50012E-02   -0.53917E-03 21504   0.918E+00    0.993E+00
DAV:  52    -0.276499833011E+03   -0.56191E-02   -0.89037E-03 22528   0.984E+00    0.941E+00
DAV:  53    -0.276501623043E+03   -0.17900E-02   -0.12091E-02 25096   0.689E+00    0.830E+00
DAV:  54    -0.276501318623E+03    0.30442E-03   -0.10048E-02 25112   0.443E+00    0.783E+00
DAV:  55    -0.276501763422E+03   -0.44480E-03   -0.62982E-03 26528   0.826E-01    0.726E+00
DAV:  56    -0.276500331841E+03    0.14316E-02   -0.86404E-04 26096   0.200E+00    0.718E+00
DAV:  57    -0.276492394280E+03    0.79376E-02   -0.17479E-02 20744   0.197E+01    0.676E+00
DAV:  58    -0.276495606616E+03   -0.32123E-02   -0.22008E-02 25864   0.336E+00    0.695E+00
DAV:  59    -0.276496894579E+03   -0.12880E-02   -0.88817E-03 25672   0.107E+00    0.691E+00
DAV:  60    -0.276497257891E+03   -0.36331E-03   -0.12497E-03 26640   0.109E+00    0.646E+00
DAV:  61    -0.276497649919E+03   -0.39203E-03   -0.88609E-04 25136   0.218E+00    0.585E+00
DAV:  62    -0.276503587921E+03   -0.59380E-02   -0.29298E-03 22280   0.620E+00    0.579E+00
DAV:  63    -0.276504597376E+03   -0.10095E-02   -0.37749E-03 25488   0.396E+00    0.501E+00
DAV:  64    -0.276505569071E+03   -0.97170E-03   -0.48367E-03 25968   0.877E-01    0.418E+00
DAV:  65    -0.276505568122E+03    0.94908E-06   -0.12283E-03 26720   0.442E-01    0.381E+00
DAV:  66    -0.276505639725E+03   -0.71602E-04   -0.72751E-04 26448   0.292E-01    0.348E+00
DAV:  67    -0.276506252206E+03   -0.61248E-03   -0.19298E-04 20208   0.103E+00    0.318E+00
DAV:  68    -0.276506684428E+03   -0.43222E-03   -0.34583E-04 23688   0.124E+00    0.261E+00
DAV:  69    -0.276506795751E+03   -0.11132E-03   -0.11057E-03 25464   0.195E+00    0.216E+00
DAV:  70    -0.276506729227E+03    0.66524E-04   -0.85193E-04 24960   0.193E+00    0.205E+00
DAV:  71    -0.276506869453E+03   -0.14023E-03   -0.86149E-04 26104   0.782E-01    0.222E+00
DAV:  72    -0.276507078029E+03   -0.20858E-03   -0.60109E-04 26352   0.381E-01    0.229E+00
DAV:  73    -0.276507213123E+03   -0.13509E-03   -0.10162E-04 17784   0.315E-01    0.247E+00
DAV:  74    -0.276507382442E+03   -0.16932E-03   -0.59041E-05 16360   0.208E-01    0.239E+00
DAV:  75    -0.276507574487E+03   -0.19204E-03   -0.86491E-05 15176   0.951E-01    0.269E+00
DAV:  76    -0.276508682995E+03   -0.11085E-02   -0.22862E-04 20016   0.170E+00    0.272E+00
DAV:  77    -0.276510088304E+03   -0.14053E-02   -0.57397E-04 23432   0.239E+00    0.232E+00
DAV:  78    -0.276511059931E+03   -0.97163E-03   -0.77220E-04 24752   0.196E+00    0.231E+00
DAV:  79    -0.276511241308E+03   -0.18138E-03   -0.13824E-03 24568   0.216E-01    0.223E+00
DAV:  80    -0.276511252766E+03   -0.11458E-04   -0.19820E-04 25752   0.781E-02    0.221E+00
DAV:  81    -0.276511258011E+03   -0.52444E-05   -0.22046E-05 12384   0.399E-02
   1 F= -.27651126E+03 E0= -.27651126E+03  d E =-.515236E-34  mag=     0.0044
```

Its density was then held while many empty bands were found on other meshes. ε₂ is the sum of the squared dipoles of all the vertical transitions at each energy, broadened by Gaussians of 0.1 eV, since tetrahedra need too much memory in so large a cell. This treats electrons and holes as independent, so it has no excitons, no local fields and no transitions that need a phonon. These are the optical run's main settings.

```
ENCUT = 600
NBANDS = 226
ISMEAR = 0
SIGMA = 0.1
ISPIN = 2
LDAU = True
LDAUL = -1 -1 -1 3
LDAUU = 0.0 0.0 0.0 6.9
METAGGA = R2SCAN
LUSE_VDW = True
BPARAM = 11.95
CPARAM = 0.0093
ICHARG = 11
LOPTICS = True
OMEGAMAX = 120
NEDOS = 12001
CSHIFT = 1e-06
```

#### Convergence

On the 4×3×2 mesh VASP's real part begins with the static tensor:

```
  frequency dependent      REAL DIELECTRIC FUNCTION (independent particle, no local field effects) density-density
     E(ev)        X           Y           Z
    0.000000    2.311412    2.325932    2.284952
```

On the 5×4×3 mesh VASP's real part begins with the static tensor:

```
  frequency dependent      REAL DIELECTRIC FUNCTION (independent particle, no local field effects) density-density
     E(ev)        X           Y           Z
    0.000000    2.311371    2.325905    2.284971
```

| Mesh | Distinct points | Bands | Complete to (eV) | Least direct gap (eV) | ε₁(0) along x | Along y | Along z | Mean |
| --- | --- | --- | --- | --- | --- | --- | --- | --- |
| 4×3×2 | 14 | 240 | 28.7 | 3.835 | 2.311 | 2.326 | 2.285 | 2.307 |
| 5×4×3 | 31 | 240 | 28.72 | 3.843 | 2.311 | 2.326 | 2.285 | 2.307 |

A run is complete up to its top band's lowest level, measured from the valence top. VASP rounds the number of bands up to suit its processors, so two meshes can have unlike numbers. The finer mesh is the one used from here on. As a check, the static limit was also summed directly from the dipoles at the mesh's points, as ε = 1 + (8π e²/V) Σ w r²/ΔE, where r² is the squared dipole as a mean over x, y and z, with e² = 14.400 eV Å, V = 340.87 Å³ and w each point's weight with its spins. That gives 2.307, against 2.307 from VASP. Up to 26 eV, where both runs are complete, this sum is 2.178 on the coarser mesh and 2.179 on the finer. The table shows how this sum and the oscillator strengths build up with the transitions' energy.

| Up to (eV) | ε₁(0) so far | Electrons' worth of strength |
| --- | --- | --- |
| 4 | 1.001 | 0.00 |
| 5 | 1.002 | 0.01 |
| 6 | 1.024 | 0.17 |
| 7 | 1.104 | 1.05 |
| 8 | 1.149 | 1.70 |
| 9 | 1.237 | 3.27 |
| 10 | 1.312 | 4.96 |
| 11 | 1.410 | 7.65 |
| 12 | 1.563 | 12.67 |
| 14 | 1.750 | 20.35 |
| 16 | 1.852 | 25.93 |
| 18 | 1.925 | 31.18 |
| 20 | 1.990 | 36.93 |
| 22 | 2.066 | 45.30 |
| 24 | 2.137 | 54.53 |
| 26 | 2.179 | 60.96 |
| 28 | 2.209 | 66.43 |
| 30 | 2.234 | 71.59 |
| all | 2.307 | 92.93 |

A complete set of bands would give about the cell's 234 electrons, so 141 are missing, all in transitions above 28.72 eV. One electron's strength at the energy ΔE adds (4π e² ħ²/mV)/ΔE² = 4.05 eV²/ΔE² to the static permittivity. So the permittivity here is too low, by at most 141 × 4.05/28.72² = 0.69, and by less as far as those transitions lie higher.

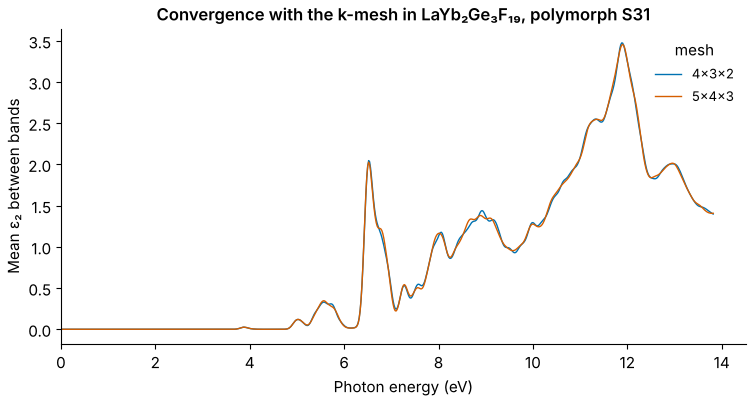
The mean ε₂ of transitions between bands on each k-mesh, as calculated, with no shift and no further smoothing.

#### The gap

The band edges were sought on the finer mesh and in a further run at the held density, at Γ and at the points where the band edges lay without a U. These are VASP's levels in eV round the gap, where the edges and the least direct gap lie.

```
 spin component 1
 k-point     2 :      -0.5000    0.5000    0.0000
  band No.  band energies     occupation
    116      -1.4033      1.00000
    117       0.7260      1.00000
    118       4.5634      0.00000
    119       5.6450      0.00000
 spin component 1
 k-point     1 :      -0.4000    0.2500    0.0000
  band No.  band energies     occupation
    116      -1.3938      1.00000
    117       0.7196      1.00000
    118       4.5622      0.00000
    119       5.6381      0.00000
```

So r²SCAN+rVV10+U has the valence top at (-0.5, 0.5, 0), spin 1 and the conduction bottom at (-0.4, 0.25, 0), spin 1, and its gap is 4.5622 − 0.7260 = 3.836 eV. The least direct gap is 3.837 eV, at (-0.5, 0.5, 0), spin 1.

A semilocal functional tends to make gaps too narrow, so the levels were calculated again in the hybrid HSE06, with no U. A gap needs fewer k-points than a spectrum does. It was run at 500 eV on a 3×2×2 mesh, with the points where the band edges lay without a U added at no weight where the mesh lacks them. r²SCAN+U was run first with the same settings and no rVV10, to give the starting orbitals and a gap to compare with.

```
 spin component 1
 k-point     1 :       0.0000    0.0000    0.0000
  band No.  band energies     occupation
    116      -1.2491      1.00000
    117       0.6263      1.00000
    118       4.5733      0.00000
    119       5.5907      0.00000
 k-point     2 :       0.3333    0.0000    0.0000
  band No.  band energies     occupation
    116      -1.3745      1.00000
    117       0.7121      1.00000
    118       4.5699      0.00000
    119       5.6294      0.00000
 k-point     3 :       0.0000    0.5000    0.0000
  band No.  band energies     occupation
    116      -1.2598      1.00000
    117       0.6794      1.00000
    118       4.5752      0.00000
    119       5.6307      0.00000
 k-point     4 :       0.3333    0.5000    0.0000
  band No.  band energies     occupation
    116      -1.3758      1.00000
    117       0.7218      1.00000
    118       4.5720      0.00000
    119       5.6409      0.00000
 k-point     5 :       0.0000    0.0000    0.5000
  band No.  band energies     occupation
    116      -1.2434      1.00000
    117       0.6856      1.00000
    118       4.5717      0.00000
    119       5.6500      0.00000
 k-point     6 :       0.3333    0.0000    0.5000
  band No.  band energies     occupation
    116      -1.3732      1.00000
    117       0.7103      1.00000
    118       4.5702      0.00000
    119       5.6523      0.00000
 k-point     7 :       0.0000    0.5000    0.5000
  band No.  band energies     occupation
    116      -1.2548      1.00000
    117       0.7018      1.00000
    118       4.5730      0.00000
    119       5.6458      0.00000
 k-point     8 :       0.3333    0.5000    0.5000
  band No.  band energies     occupation
    116      -1.3780      1.00000
    117       0.7149      1.00000
    118       4.5724      0.00000
    119       5.6530      0.00000
 k-point     9 :      -0.5000    0.5000    0.0000
  band No.  band energies     occupation
    116      -1.3952      1.00000
    117       0.7341      1.00000
    118       4.5709      0.00000
    119       5.6421      0.00000
 spin component 2
 k-point     1 :       0.0000    0.0000    0.0000
  band No.  band energies     occupation
    116      -1.2398      1.00000
    117       0.6281      1.00000
    118       4.7475      0.00000
    119       5.5905      0.00000
 k-point     2 :       0.3333    0.0000    0.0000
  band No.  band energies     occupation
    116      -1.3703      1.00000
    117       0.7094      1.00000
    118       4.7425      0.00000
    119       5.6294      0.00000
 k-point     3 :       0.0000    0.5000    0.0000
  band No.  band energies     occupation
    116      -1.2502      1.00000
    117       0.6815      1.00000
    118       4.7473      0.00000
    119       5.6308      0.00000
 k-point     4 :       0.3333    0.5000    0.0000
  band No.  band energies     occupation
    116      -1.3726      1.00000
    117       0.7193      1.00000
    118       4.7435      0.00000
    119       5.6411      0.00000
 k-point     5 :       0.0000    0.0000    0.5000
  band No.  band energies     occupation
    116      -1.2335      1.00000
    117       0.6862      1.00000
    118       4.7475      0.00000
    119       5.6499      0.00000
 k-point     6 :       0.3333    0.0000    0.5000
  band No.  band energies     occupation
    116      -1.3692      1.00000
    117       0.7073      1.00000
    118       4.7427      0.00000
    119       5.6523      0.00000
 k-point     7 :       0.0000    0.5000    0.5000
  band No.  band energies     occupation
    116      -1.2440      1.00000
    117       0.7028      1.00000
    118       4.7474      0.00000
    119       5.6456      0.00000
 k-point     8 :       0.3333    0.5000    0.5000
  band No.  band energies     occupation
    116      -1.3738      1.00000
    117       0.7120      1.00000
    118       4.7435      0.00000
    119       5.6529      0.00000
 k-point     9 :      -0.5000    0.5000    0.0000
  band No.  band energies     occupation
    116      -1.3909      1.00000
    117       0.7304      1.00000
    118       4.7423      0.00000
    119       5.6425      0.00000
```

Its gap is 4.5699 − 0.7341 = 3.836 eV, and its least direct gap among these few points 3.837 eV. The hybrid then took these settings and cycles.

```
ENCUT = 500
NBANDS = 136
ISPIN = 2
GGA = PE
LHFCALC = True
HFSCREEN = 0.20787
PRECFOCK = Fast
```

```
       N       E                     dE             d eps       ncg     rms          rms(c)
DAV:   1    -0.174715648327E+03   -0.17472E+03   -0.18665E+00  8032   0.899E+01    0.122E+01
DAV:   2    -0.174917258387E+03   -0.20161E+00   -0.20053E+00  8824   0.129E+01    0.216E+01
DAV:   3    -0.174956505011E+03   -0.39247E-01   -0.36322E-01  9632   0.694E+00    0.197E+01
DAV:   4    -0.174958257741E+03   -0.17527E-02   -0.45532E-02  9376   0.199E+00    0.143E+01
DAV:   5    -0.174956895548E+03    0.13622E-02   -0.41912E-03  6264   0.255E+00    0.107E+01
DAV:   6    -0.174956001624E+03    0.89392E-03   -0.15803E-03  4832   0.151E+00    0.798E+00
DAV:   7    -0.174955726293E+03    0.27533E-03   -0.31076E-03  5248   0.955E-01    0.604E+00
DAV:   8    -0.174955868152E+03   -0.14186E-03   -0.42621E-03  5848   0.613E-01    0.451E+00
DAV:   9    -0.174955905267E+03   -0.37115E-04   -0.15573E-03  4176   0.434E-01
   1 F= -.17495591E+03 E0= -.17495591E+03  d E =-.153141E-31  mag=     0.0000
```

These are its levels at every point that was run.

```
 spin component 1
 k-point     1 :       0.0000    0.0000    0.0000
  band No.  band energies     occupation
    116      -2.2600      1.00000
    117       0.1698      1.00000
    118       4.1074      0.00000
    119       6.1863      0.00000
 k-point     2 :       0.3333    0.0000    0.0000
  band No.  band energies     occupation
    116      -2.4309      1.00000
    117       0.2587      1.00000
    118       4.1028      0.00000
    119       6.5441      0.00000
 k-point     3 :       0.0000    0.5000    0.0000
  band No.  band energies     occupation
    116      -2.2713      1.00000
    117       0.2174      1.00000
    118       4.1089      0.00000
    119       6.4703      0.00000
 k-point     4 :       0.3333    0.5000    0.0000
  band No.  band energies     occupation
    116      -2.4275      1.00000
    117       0.2683      1.00000
    118       4.1043      0.00000
    119       6.7207      0.00000
 k-point     5 :       0.0000    0.0000    0.5000
  band No.  band energies     occupation
    116      -2.2568      1.00000
    117       0.2238      1.00000
    118       4.1056      0.00000
    119       6.4389      0.00000
 k-point     6 :       0.3333    0.0000    0.5000
  band No.  band energies     occupation
    116      -2.4284      1.00000
    117       0.2575      1.00000
    118       4.1027      0.00000
    119       6.6269      0.00000
 k-point     7 :       0.0000    0.5000    0.5000
  band No.  band energies     occupation
    116      -2.2674      1.00000
    117       0.2403      1.00000
    118       4.1066      0.00000
    119       6.6538      0.00000
 k-point     8 :       0.3333    0.5000    0.5000
  band No.  band energies     occupation
    116      -2.4264      1.00000
    117       0.2625      1.00000
    118       4.1043      0.00000
    119       6.7815      0.00000
 k-point     9 :      -0.5000    0.5000    0.0000
  band No.  band energies     occupation
    116      -2.4496      1.00000
    117       0.2835      1.00000
    118       4.1026      0.00000
    119       6.7324      0.00000
 spin component 2
 k-point     1 :       0.0000    0.0000    0.0000
  band No.  band energies     occupation
    116      -2.2291      1.00000
    117       0.1746      1.00000
    118       4.2870      0.00000
    119       6.1870      0.00000
 k-point     2 :       0.3333    0.0000    0.0000
  band No.  band energies     occupation
    116      -2.4031      1.00000
    117       0.2563      1.00000
    118       4.2821      0.00000
    119       6.5448      0.00000
 k-point     3 :       0.0000    0.5000    0.0000
  band No.  band energies     occupation
    116      -2.2379      1.00000
    117       0.2225      1.00000
    118       4.2867      0.00000
    119       6.4707      0.00000
 k-point     4 :       0.3333    0.5000    0.0000
  band No.  band energies     occupation
    116      -2.3944      1.00000
    117       0.2661      1.00000
    118       4.2828      0.00000
    119       6.7192      0.00000
 k-point     5 :       0.0000    0.0000    0.5000
  band No.  band energies     occupation
    116      -2.2236      1.00000
    117       0.2264      1.00000
    118       4.2872      0.00000
    119       6.4395      0.00000
 k-point     6 :       0.3333    0.0000    0.5000
  band No.  band energies     occupation
    116      -2.4036      1.00000
    117       0.2543      1.00000
    118       4.2822      0.00000
    119       6.6262      0.00000
 k-point     7 :       0.0000    0.5000    0.5000
  band No.  band energies     occupation
    116      -2.2312      1.00000
    117       0.2437      1.00000
    118       4.2870      0.00000
    119       6.6521      0.00000
 k-point     8 :       0.3333    0.5000    0.5000
  band No.  band energies     occupation
    116      -2.3900      1.00000
    117       0.2596      1.00000
    118       4.2827      0.00000
    119       6.7825      0.00000
 k-point     9 :      -0.5000    0.5000    0.0000
  band No.  band energies     occupation
    116      -2.4140      1.00000
    117       0.2792      1.00000
    118       4.2814      0.00000
    119       6.7309      0.00000
```

The valence top lies at (-0.5, 0.5, 0) in spin 1 and the conduction bottom at (-0.5, 0.5, 0) in spin 1, so the gap is 4.1026 − 0.2835 = 3.819 eV. Among these points the least direct gap is 3.819 eV, at (-0.5, 0.5, 0). At the same settings the hybrid thus changes the gap by -0.017 eV. Those settings, with no rVV10, a lower cutoff and fewer points, take the gap from r²SCAN+rVV10+U's 3.836 to 3.836 eV, which no error bar here covers. Against the gap of the spectrum's own bands, HSE06's lies 3.8362 − 3.8191 = 0.0171 eV lower. Moving all their empty levels down by that puts their least direct gap at 3.837 − 0.017 = 3.82 eV.

U was chosen so that r²SCAN+U gives HSE06's gap in this composition, so the two gaps agree largely by construction.

These are the gaps within each spin, from the levels of those two runs.

| Spin | r²SCAN+U (eV) | HSE06 (eV) | Change |
| --- | --- | --- | --- |
| 1 | 3.836 | 3.819 | -0.017 |
| 2 | 4.012 | 4.002 | -0.010 |

For an error bar both were run again on a 2×2×1 mesh. First r²SCAN+U, then HSE06:

```
 spin component 1
 k-point     4 :       0.5000    0.5000    0.0000
  band No.  band energies     occupation
    116      -1.4016      1.00000
    117       0.7273      1.00000
    118       4.5676      0.00000
    119       5.6430      0.00000
 spin component 1
 k-point     2 :       0.5000    0.0000    0.0000
  band No.  band energies     occupation
    116      -1.3854      1.00000
    117       0.7262      1.00000
    118       4.5641      0.00000
    119       5.6365      0.00000
```

```
 spin component 1
 k-point     4 :       0.5000    0.5000    0.0000
  band No.  band energies     occupation
    116      -2.4480      1.00000
    117       0.2717      1.00000
    118       4.0974      0.00000
    119       6.7351      0.00000
 spin component 1
 k-point     2 :       0.5000    0.0000    0.0000
  band No.  band energies     occupation
    116      -2.4394      1.00000
    117       0.2699      1.00000
    118       4.0948      0.00000
    119       6.7249      0.00000
```

Here the gaps are 4.5641 − 0.7273 = 3.837 eV and 4.0948 − 0.2717 = 3.823 eV, so the hybrid's change is -0.014 eV. HSE06's gaps on the two meshes differ by |3.8191 − 3.8231| = 0.0040 eV.

Heavy atoms' orbitals make up part of the band edges, so r²SCAN+U was also run with spinors and spin–orbit coupling, self-consistently on a 3×2×2 mesh with the points where the band edges lay without a U added, and with the spins along z. These are the edges without the coupling, and then with it, where each level holds one electron.

```
 spin component 1
 k-point     9 :      -0.5000    0.5000    0.0000
  band No.  band energies     occupation
    116      -1.3956      1.00000
    117       0.7336      1.00000
    118       4.5731      0.00000
    119       5.6428      0.00000
 spin component 1
 k-point     2 :       0.3333    0.0000    0.0000
  band No.  band energies     occupation
    116      -1.3735      1.00000
    117       0.7112      1.00000
    118       4.5712      0.00000
    119       5.6302      0.00000
```

```
 k-point    13 :      -0.5000    0.5000    0.0000
  band No.  band energies     occupation
    231      -1.3931      1.00000
    232      -1.3860      1.00000
    233       0.7285      1.00000
    234       0.7321      1.00000
    235       4.5973      0.00000
    236       4.7598      0.00000
    237       5.5314      0.00000
    238       5.5317      0.00000
 k-point     3 :      -0.3333    0.0000    0.0000
  band No.  band energies     occupation
    231      -1.3740      1.00000
    232      -1.3703      1.00000
    233       0.7034      1.00000
    234       0.7161      1.00000
    235       4.5952      0.00000
    236       4.7590      0.00000
    237       5.5207      0.00000
    238       5.5378      0.00000
```

The gap goes from 4.5712 − 0.7336 = 3.838 eV to 4.5952 − 0.7321 = 3.863 eV, a change of +0.026 eV. Added to HSE06's gap, that gives 3.84 eV. The spectrum below leaves the coupling out.

#### Which transitions are allowed

A transition's oscillator strength along an axis is f = ΔE |r|² / (ħ²/2m), with r the dipole between its two states, read from VASP's file WAVEDER. It is added up over degenerate levels, for one spin. ħ²/2m is 3.810 eV Å². Here and below, physical constants are CODATA's. V1 is the highest filled band and C1 the lowest empty one. Here a transition counts as allowed if f reaches 0.05 along some axis, as forbidden if it stays under 0.001, and as weak in between. These are the lowest at the points of the further run, among those from at most the 11 highest filled bands to at most the 7 lowest empty ones, with r²SCAN+rVV10+U's own energies.

At (-0.4, 0.25, 0):

| ΔE (eV) | Spin | From | To | r² along x, y, z (Å²) | f along x | f along y | f along z | Kind |
| --- | --- | --- | --- | --- | --- | --- | --- | --- |
| 3.843 | 1 | V1 (F p 43%, Ge s 41% and Ge p 14%) | C1 (Yb f 99%) | 0.0071, 0.0000, 0.0007 | 0.0072 | 0.0000 | 0.0008 | weak |
| 3.986 | 2 | V1 (F p 42%, Ge s 41% and Ge p 14%) | C1 (Yb f 98%) | 0.0001, 0.0003, 0.0012 | 0.0001 | 0.0003 | 0.0013 | weak |
| 4.918 | 1 | V1 (F p 43%, Ge s 41% and Ge p 14%) | C2 (La f 94%) | 0.0016, 0.0015, 0.0000 | 0.0020 | 0.0019 | 0.0001 | weak |
| 4.922 | 2 | V1 (F p 42%, Ge s 41% and Ge p 14%) | C2 (La f 95%) | 0.0016, 0.0015, 0.0000 | 0.0020 | 0.0019 | 0.0001 | weak |
| 4.965 | 1 | V1 (F p 43%, Ge s 41% and Ge p 14%) | C3 (La f 98%) | 0.0005, 0.0011, 0.0000 | 0.0007 | 0.0014 | 0.0000 | weak |
| 4.968 | 2 | V1 (F p 42%, Ge s 41% and Ge p 14%) | C3 (La f 98%) | 0.0006, 0.0011, 0.0000 | 0.0007 | 0.0014 | 0.0000 | weak |
| 4.991 | 1 | V1 (F p 43%, Ge s 41% and Ge p 14%) | C4 (La f 93%) | 0.0043, 0.0003, 0.0008 | 0.0056 | 0.0003 | 0.0010 | weak |
| 4.994 | 2 | V1 (F p 42%, Ge s 41% and Ge p 14%) | C4 (La f 93%) | 0.0043, 0.0003, 0.0008 | 0.0056 | 0.0003 | 0.0010 | weak |
| 5.027 | 1 | V1 (F p 43%, Ge s 41% and Ge p 14%) | C5 (La f 96%) | 0.0009, 0.0057, 0.0001 | 0.0011 | 0.0075 | 0.0002 | weak |
| 5.031 | 2 | V1 (F p 42%, Ge s 41% and Ge p 14%) | C5 (La f 96%) | 0.0009, 0.0057, 0.0002 | 0.0012 | 0.0076 | 0.0002 | weak |
| 5.057 | 1 | V1 (F p 43%, Ge s 41% and Ge p 14%) | C6 (La f 96%) | 0.0004, 0.0032, 0.0001 | 0.0005 | 0.0043 | 0.0001 | weak |
| 5.061 | 2 | V1 (F p 42%, Ge s 41% and Ge p 14%) | C6 (La f 96%) | 0.0004, 0.0032, 0.0001 | 0.0005 | 0.0043 | 0.0001 | weak |

At (-0.5, 0.5, 0):

| ΔE (eV) | Spin | From | To | r² along x, y, z (Å²) | f along x | f along y | f along z | Kind |
| --- | --- | --- | --- | --- | --- | --- | --- | --- |
| 3.837 | 1 | V1 (F p 42%, Ge s 41% and Ge p 14%) | C1 (Yb f 99%) | 0.0081, 0.0000, 0.0000 | 0.0082 | 0.0000 | 0.0000 | weak |
| 3.980 | 2 | V1 (F p 42%, Ge s 41% and Ge p 14%) | C1 (Yb f 98%) | 0.0000, 0.0002, 0.0014 | 0.0001 | 0.0002 | 0.0014 | weak |
| 4.919 | 1 | V1 (F p 42%, Ge s 41% and Ge p 14%) | C2 (La f 96%) | 0.0001, 0.0000, 0.0001 | 0.0001 | 0.0000 | 0.0002 | forbidden |
| 4.923 | 2 | V1 (F p 42%, Ge s 41% and Ge p 14%) | C2 (La f 96%) | 0.0001, 0.0000, 0.0001 | 0.0001 | 0.0000 | 0.0002 | forbidden |
| 4.958 | 1 | V1 (F p 42%, Ge s 41% and Ge p 14%) | C3 (La f 98%) | 0.0007, 0.0011, 0.0001 | 0.0009 | 0.0014 | 0.0001 | weak |
| 4.962 | 2 | V1 (F p 42%, Ge s 41% and Ge p 14%) | C3 (La f 98%) | 0.0007, 0.0011, 0.0001 | 0.0009 | 0.0014 | 0.0001 | weak |
| 4.974 | 1 | V1 (F p 42%, Ge s 41% and Ge p 14%) | C4 (La f 91%) | 0.0047, 0.0014, 0.0012 | 0.0062 | 0.0018 | 0.0015 | weak |
| 4.978 | 2 | V1 (F p 42%, Ge s 41% and Ge p 14%) | C4 (La f 91%) | 0.0047, 0.0014, 0.0012 | 0.0062 | 0.0018 | 0.0016 | weak |
| 5.022 | 1 | V1 (F p 42%, Ge s 41% and Ge p 14%) | C5 (La f 97%) | 0.0002, 0.0108, 0.0001 | 0.0003 | 0.0143 | 0.0001 | weak |
| 5.026 | 2 | V1 (F p 42%, Ge s 41% and Ge p 14%) | C5 (La f 97%) | 0.0002, 0.0109, 0.0001 | 0.0003 | 0.0144 | 0.0002 | weak |
| 5.051 | 1 | V1 (F p 42%, Ge s 41% and Ge p 14%) | C6 (La f 96%) | 0.0013, 0.0009, 0.0000 | 0.0017 | 0.0012 | 0.0000 | weak |
| 5.055 | 2 | V1 (F p 42%, Ge s 41% and Ge p 14%) | C6 (La f 96%) | 0.0013, 0.0009, 0.0000 | 0.0018 | 0.0012 | 0.0000 | weak |

At Γ:

| ΔE (eV) | Spin | From | To | r² along x, y, z (Å²) | f along x | f along y | f along z | Kind |
| --- | --- | --- | --- | --- | --- | --- | --- | --- |
| 3.952 | 1 | V1 (F p 42%, Ge s 41% and Ge p 14%) | C1 (Yb f 99%) | 0.0001, 0.0003, 0.0058 | 0.0001 | 0.0003 | 0.0060 | weak |
| 4.090 | 2 | V1 (F p 42%, Ge s 41% and Ge p 14%) | C1 (Yb f 99%) | 0.0017, 0.0001, 0.0001 | 0.0018 | 0.0001 | 0.0001 | weak |
| 4.955 | 2 | V1 (F p 42%, Ge s 41% and Ge p 14%) | C2 (La f 66% and Ge s 15%) | 0.0000, 0.0054, 0.0001 | 0.0000 | 0.0070 | 0.0002 | weak |
| 4.959 | 1 | V1 (F p 42%, Ge s 41% and Ge p 14%) | C2 (La f 66% and Ge s 15%) | 0.0000, 0.0053, 0.0002 | 0.0000 | 0.0069 | 0.0003 | weak |
| 5.077 | 2 | V1 (F p 42%, Ge s 41% and Ge p 14%) | C3 (La f 99%) | 0.0000, 0.0001, 0.0000 | 0.0001 | 0.0002 | 0.0001 | forbidden |
| 5.081 | 1 | V1 (F p 42%, Ge s 41% and Ge p 14%) | C3 (La f 99%) | 0.0000, 0.0001, 0.0000 | 0.0001 | 0.0002 | 0.0001 | forbidden |
| 5.095 | 2 | V1 (F p 42%, Ge s 41% and Ge p 14%) | C4 (La f 94%) | 0.0002, 0.0005, 0.0000 | 0.0003 | 0.0006 | 0.0000 | forbidden |
| 5.099 | 1 | V1 (F p 42%, Ge s 41% and Ge p 14%) | C4 (La f 95%) | 0.0002, 0.0005, 0.0000 | 0.0003 | 0.0006 | 0.0000 | forbidden |
| 5.142 | 2 | V1 (F p 42%, Ge s 41% and Ge p 14%) | C5 (La f 92%) | 0.0001, 0.0020, 0.0000 | 0.0001 | 0.0027 | 0.0000 | weak |
| 5.145 | 1 | V1 (F p 42%, Ge s 41% and Ge p 14%) | C5 (La f 92%) | 0.0001, 0.0020, 0.0000 | 0.0001 | 0.0027 | 0.0000 | weak |
| 5.158 | 2 | V1 (F p 42%, Ge s 41% and Ge p 14%) | C6 (La f 95%) | 0.0002, 0.0000, 0.0001 | 0.0003 | 0.0000 | 0.0001 | forbidden |
| 5.162 | 1 | V1 (F p 42%, Ge s 41% and Ge p 14%) | C6 (La f 95%) | 0.0002, 0.0000, 0.0001 | 0.0003 | 0.0000 | 0.0001 | forbidden |

The lowest transition, at (-0.5, 0.5, 0), goes from F p 42%, Ge s 41% and Ge p 14% to Yb f 99%. It is weak, with f = 0.008 along x. None of the transitions listed is allowed.

#### The spectrum

These are rows of VASP's imaginary part, every 0.1 eV and then every 0.5, on the 5×4×3 mesh, from just under the gap, before any shift.

```
  frequency dependent IMAGINARY DIELECTRIC FUNCTION (independent particle, no local field effects) density-density
     E(ev)      X         Y         Z
    3.600000    0.000056    0.000000    0.000021
    3.700000    0.003044    0.000032    0.001737
    3.800000    0.023651    0.000445    0.021930
    3.900000    0.027995    0.001500    0.043996
    4.000000    0.009112    0.002122    0.018324
    4.100000    0.003041    0.000849    0.003036
    4.200000    0.000341    0.000064    0.000165
    4.300000    0.000007    0.000001    0.000002
    4.400000    0.000000    0.000000    0.000000
    4.500000    0.000000    0.000000    0.000000
    4.600000    0.000000    0.000000    0.000000
    4.700000    0.000062    0.000189    0.000032
    4.800000    0.003307    0.011066    0.002059
    4.900000    0.031351    0.107562    0.022077
    5.000000    0.066849    0.234827    0.049387
    5.100000    0.062170    0.190871    0.042772
    5.200000    0.036520    0.088137    0.039901
    5.300000    0.067228    0.119383    0.108405
    5.400000    0.164500    0.258022    0.198906
    5.500000    0.376569    0.358637    0.188170
    5.600000    0.576186    0.309027    0.123542
    5.700000    0.537669    0.238202    0.089014
    5.800000    0.413268    0.249840    0.070805
    5.900000    0.167871    0.164221    0.048416
    6.000000    0.033978    0.052461    0.031342
    6.100000    0.018191    0.009064    0.018297
    6.200000    0.020294    0.011558    0.016514
    6.300000    0.079194    0.120019    0.037731
    6.400000    0.768158    1.311478    0.284205
    6.500000    1.863496    3.276580    0.768890
    6.600000    1.797859    2.618670    0.664576
    6.700000    1.786516    1.562943    0.430186
    6.800000    2.269772    0.907813    0.425119
    6.900000    2.093819    0.344202    0.247735
    7.000000    1.063276    0.123239    0.121444
    7.100000    0.289781    0.234987    0.126919
    7.200000    0.293678    0.624554    0.329675
    7.300000    0.290710    0.750858    0.548200
    7.400000    0.261074    0.546302    0.416433
    7.500000    0.362945    0.643367    0.408852
    7.600000    0.388612    0.643523    0.466703
    7.700000    0.394774    0.648827    0.613654
    7.800000    0.512791    0.884647    0.975449
    7.900000    0.626822    1.017077    1.494202
    8.000000    0.661823    0.903648    1.935106
    8.100000    0.674569    0.788984    1.826467
    8.200000    0.678048    0.735411    1.294777
    8.300000    0.781618    0.799701    1.143125
    8.400000    0.892243    0.875535    1.289776
    8.500000    0.936859    0.971548    1.461739
    8.600000    1.015764    1.070735    1.720590
    8.700000    1.156726    1.098519    1.753757
    8.800000    1.241229    1.123475    1.670721
    8.900000    1.244644    1.201882    1.680354
    9.000000    1.168368    1.178858    1.687081
    9.100000    1.115877    1.231403    1.718097
    9.200000    1.078977    1.219841    1.476388
    9.300000    1.004533    1.175812    1.181192
    9.400000    0.869046    1.134706    1.061136
    9.500000    0.837145    1.067870    0.998194
    9.600000    0.922776    0.989795    0.957408
    9.700000    1.031480    0.979083    0.983752
    9.800000    1.045840    1.028077    1.100024
    9.900000    1.185994    1.207625    1.193826
   10.000000    1.273734    1.303349    1.255178
   10.100000    1.275676    1.219849    1.233668
   10.200000    1.347803    1.173826    1.304549
   10.300000    1.525929    1.196486    1.529617
   10.400000    1.666362    1.330314    1.730621
   10.500000    1.696548    1.544007    1.749417
   10.600000    1.655788    1.750681    1.825286
   10.700000    1.631516    1.924124    1.840927
   10.800000    1.704931    2.039036    1.893189
   10.900000    1.874875    2.103162    1.973870
   11.000000    2.016054    2.251010    1.983628
   11.100000    2.243177    2.428545    2.188014
   11.200000    2.463469    2.498421    2.498827
   11.300000    2.590219    2.441606    2.594006
   11.400000    2.624754    2.463664    2.539022
   11.500000    2.620000    2.502957    2.554526
   11.600000    2.763136    2.636744    2.785986
   11.700000    2.973436    2.847908    3.106234
   11.800000    3.240540    3.073750    3.491281
   11.900000    3.415466    3.330972    3.629777
   12.000000    3.316532    3.132828    3.332472
   12.100000    3.138931    2.863753    2.843743
   12.200000    2.893342    2.705176    2.441077
   12.300000    2.321633    2.371495    2.104868
   12.400000    1.905975    2.082325    1.833937
   12.500000    1.807455    2.007312    1.698595
   12.600000    1.828321    2.125148    1.632925
   12.700000    1.856804    2.241272    1.598505
   12.800000    1.918669    2.278766    1.677546
   12.900000    1.999693    2.272938    1.734748
   13.000000    1.995657    2.258856    1.766221
   13.100000    1.856703    2.138269    1.743496
   13.200000    1.762286    1.948071    1.646597
   13.300000    1.674127    1.787483    1.543649
   13.400000    1.593910    1.632481    1.473362
   13.500000    1.566832    1.514540    1.475401
   13.600000    1.489137    1.429042    1.489588
   13.700000    1.422785    1.367855    1.477146
   13.800000    1.409394    1.357074    1.457955
   14.000000    1.405439    1.502421    1.480149
   14.500000    1.179208    1.137085    1.230037
   15.000000    1.239725    1.231908    1.206848
   15.500000    1.159964    1.106604    1.116311
   16.000000    1.002425    0.971659    1.041129
   16.500000    1.012126    0.948890    1.074834
   17.000000    0.990691    1.070477    0.999584
   17.500000    0.891785    1.021545    0.936355
   18.000000    0.919180    0.854716    0.906657
   18.500000    0.947273    0.899252    0.928593
   19.000000    0.974686    0.901270    0.913518
   19.500000    1.052891    1.114214    0.995455
   20.000000    1.023092    0.968556    1.027957
   20.500000    1.068674    0.968295    0.986141
   21.000000    1.834469    1.142537    1.180005
   21.500000    1.062354    1.424405    0.996285
   22.000000    0.986029    0.972344    1.093072
   22.500000    1.466052    1.482760    1.360120
   23.000000    1.275910    1.137275    1.251795
   23.500000    1.262040    1.405324    1.164095
   24.000000    0.925241    1.025579    0.971971
   24.500000    0.844382    0.894575    0.848287
   25.000000    0.798034    0.803461    0.809588
```

Every transition under 30 eV was moved down by the 0.017 eV that brings the gap to HSE06's, with its dipole kept, and ε₁ was found again. That takes the mean static permittivity from 2.31 to 2.31, with principal values from 2.28 to 2.34.

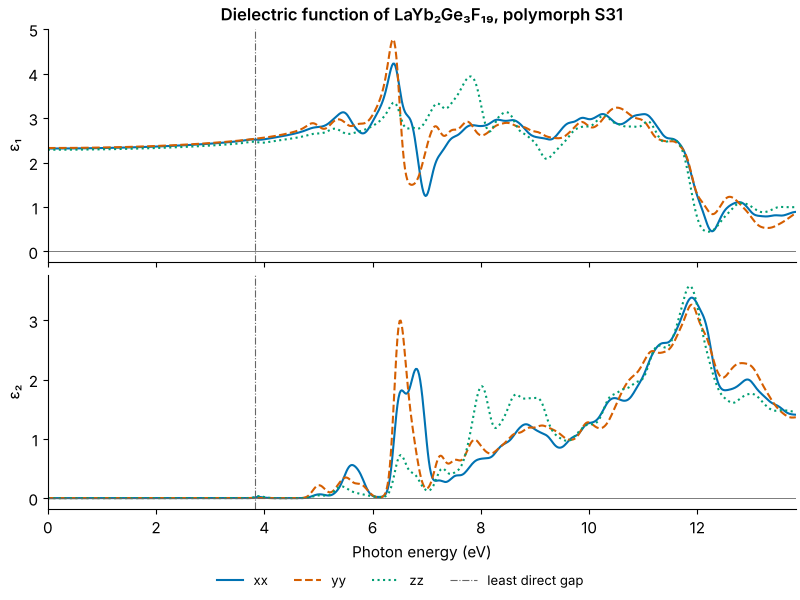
The real (top) and imaginary (bottom) diagonal parts of the dielectric tensor from independent transitions in r²SCAN+rVV10+U, moved down by 0.02 eV to HSE06's gap, smoothed by 0.05 eV.

The table gives the tensor that results, in the axes above, each value as a mean over 0.02 eV. The complex index is n + ik = √ε, the absorption coefficient is α = 4πk/λ, and the reflectance face on is |(√ε − 1)/(√ε + 1)|². In the table n, k and α are those of the mean of the tensor's diagonal, and R is the mean over its three principal polarisations.

| Energy (eV) | ε₁ xx | ε₁ yy | ε₁ zz | ε₁ xy | ε₁ xz | ε₁ yz | ε₂ xx | ε₂ yy | ε₂ zz | ε₂ xy | ε₂ xz | ε₂ yz | n | k | α (1/µm) | R (%) |
| --- | --- | --- | --- | --- | --- | --- | --- | --- | --- | --- | --- | --- | --- | --- | --- | --- |
| 0.0 | 2.31 | 2.33 | 2.29 | -0.01 | 0.00 | 0.02 | 0.00 | 0.00 | 0.00 | 0.00 | 0.00 | 0.00 | 1.520 | 0.000 | 0.00 | 4.3 |
| 0.5 | 2.32 | 2.33 | 2.29 | -0.01 | 0.00 | 0.02 | 0.00 | 0.00 | 0.00 | 0.00 | 0.00 | 0.00 | 1.520 | 0.000 | 0.00 | 4.3 |
| 1.0 | 2.33 | 2.34 | 2.30 | -0.01 | 0.00 | 0.02 | 0.00 | 0.00 | 0.00 | 0.00 | 0.00 | 0.00 | 1.523 | 0.000 | 0.00 | 4.3 |
| 1.5 | 2.34 | 2.35 | 2.31 | -0.01 | 0.00 | 0.02 | 0.00 | 0.00 | 0.00 | 0.00 | 0.00 | 0.00 | 1.527 | 0.000 | 0.00 | 4.4 |
| 2.0 | 2.36 | 2.37 | 2.33 | -0.01 | 0.00 | 0.02 | 0.00 | 0.00 | 0.00 | 0.00 | 0.00 | 0.00 | 1.534 | 0.000 | 0.00 | 4.4 |
| 2.5 | 2.39 | 2.40 | 2.35 | -0.02 | 0.00 | 0.02 | 0.00 | 0.00 | 0.00 | 0.00 | 0.00 | 0.00 | 1.542 | 0.000 | 0.00 | 4.5 |
| 2.9 | 2.42 | 2.43 | 2.37 | -0.02 | 0.00 | 0.02 | 0.00 | 0.00 | 0.00 | 0.00 | 0.00 | 0.00 | 1.551 | 0.000 | 0.00 | 4.7 |
| 3.0 | 2.42 | 2.44 | 2.38 | -0.02 | 0.00 | 0.02 | 0.00 | 0.00 | 0.00 | 0.00 | 0.00 | 0.00 | 1.554 | 0.000 | 0.00 | 4.7 |
| 3.1 | 2.43 | 2.45 | 2.39 | -0.02 | 0.00 | 0.02 | 0.00 | 0.00 | 0.00 | 0.00 | 0.00 | 0.00 | 1.556 | 0.000 | 0.00 | 4.7 |
| 3.2 | 2.44 | 2.46 | 2.40 | -0.02 | 0.00 | 0.02 | 0.00 | 0.00 | 0.00 | 0.00 | 0.00 | 0.00 | 1.559 | 0.000 | 0.00 | 4.8 |
| 3.3 | 2.45 | 2.47 | 2.41 | -0.02 | 0.00 | 0.02 | 0.00 | 0.00 | 0.00 | 0.00 | 0.00 | 0.00 | 1.562 | 0.000 | 0.00 | 4.8 |
| 3.4 | 2.46 | 2.48 | 2.41 | -0.02 | 0.00 | 0.01 | 0.00 | 0.00 | 0.00 | 0.00 | 0.00 | 0.00 | 1.566 | 0.000 | 0.00 | 4.9 |
| 3.5 | 2.48 | 2.49 | 2.42 | -0.02 | 0.00 | 0.01 | 0.00 | 0.00 | 0.00 | 0.00 | 0.00 | 0.00 | 1.569 | 0.000 | 0.00 | 4.9 |
| 3.6 | 2.49 | 2.50 | 2.44 | -0.02 | 0.00 | 0.01 | 0.00 | 0.00 | 0.00 | 0.00 | 0.00 | 0.00 | 1.574 | 0.000 | 0.00 | 5.0 |
| 3.7 | 2.51 | 2.51 | 2.46 | -0.02 | 0.00 | 0.01 | 0.00 | 0.00 | 0.00 | 0.00 | 0.00 | 0.00 | 1.579 | 0.000 | 0.00 | 5.0 |
| 3.8 | 2.52 | 2.53 | 2.47 | -0.02 | 0.00 | 0.01 | 0.00 | 0.00 | 0.00 | 0.00 | 0.00 | 0.00 | 1.584 | 0.000 | 0.00 | 5.1 |
| 3.9 | 2.51 | 2.54 | 2.45 | -0.02 | 0.00 | 0.01 | 0.02 | 0.00 | 0.04 | 0.00 | 0.01 | 0.00 | 1.581 | 0.007 | 0.28 | 5.1 |
| 4.0 | 2.52 | 2.56 | 2.44 | -0.02 | -0.01 | 0.01 | 0.01 | 0.00 | 0.01 | 0.00 | 0.00 | 0.00 | 1.584 | 0.003 | 0.10 | 5.1 |
| 4.1 | 2.54 | 2.58 | 2.47 | -0.02 | -0.01 | 0.01 | 0.00 | 0.00 | 0.00 | 0.00 | 0.00 | 0.00 | 1.590 | 0.001 | 0.02 | 5.2 |
| 4.2 | 2.56 | 2.60 | 2.49 | -0.02 | -0.01 | 0.01 | 0.00 | 0.00 | 0.00 | 0.00 | 0.00 | 0.00 | 1.596 | 0.000 | 0.00 | 5.3 |
| 4.3 | 2.59 | 2.62 | 2.50 | -0.02 | -0.01 | 0.01 | 0.00 | 0.00 | 0.00 | 0.00 | 0.00 | 0.00 | 1.603 | 0.000 | 0.00 | 5.4 |
| 4.4 | 2.61 | 2.64 | 2.52 | -0.02 | -0.01 | 0.01 | 0.00 | 0.00 | 0.00 | 0.00 | 0.00 | 0.00 | 1.610 | 0.000 | 0.00 | 5.5 |
| 4.5 | 2.63 | 2.67 | 2.54 | -0.02 | -0.01 | 0.01 | 0.00 | 0.00 | 0.00 | 0.00 | 0.00 | 0.00 | 1.617 | 0.000 | 0.00 | 5.6 |
| 4.6 | 2.66 | 2.71 | 2.56 | -0.02 | -0.01 | 0.01 | 0.00 | 0.00 | 0.00 | 0.00 | 0.00 | 0.00 | 1.626 | 0.000 | 0.00 | 5.7 |
| 4.7 | 2.70 | 2.76 | 2.58 | -0.03 | -0.01 | 0.00 | 0.00 | 0.00 | 0.00 | 0.00 | 0.00 | 0.00 | 1.636 | 0.000 | 0.00 | 5.8 |
| 4.8 | 2.74 | 2.84 | 2.61 | -0.03 | -0.01 | 0.00 | 0.01 | 0.02 | 0.00 | 0.00 | 0.00 | 0.00 | 1.652 | 0.003 | 0.14 | 6.0 |
| 4.9 | 2.79 | 2.90 | 2.65 | -0.03 | -0.01 | 0.00 | 0.04 | 0.13 | 0.03 | 0.00 | 0.00 | 0.00 | 1.667 | 0.020 | 1.00 | 6.3 |
| 5.0 | 2.80 | 2.82 | 2.65 | -0.04 | -0.01 | 0.00 | 0.07 | 0.24 | 0.05 | 0.00 | 0.00 | -0.01 | 1.660 | 0.036 | 1.82 | 6.2 |
| 5.1 | 2.81 | 2.74 | 2.66 | -0.04 | -0.02 | 0.01 | 0.06 | 0.17 | 0.04 | -0.02 | 0.01 | -0.01 | 1.655 | 0.027 | 1.41 | 6.1 |
| 5.2 | 2.89 | 2.82 | 2.72 | -0.03 | -0.03 | 0.03 | 0.04 | 0.08 | 0.04 | -0.01 | 0.00 | 0.01 | 1.676 | 0.015 | 0.82 | 6.4 |
| 5.3 | 3.00 | 2.96 | 2.77 | -0.03 | -0.03 | 0.02 | 0.08 | 0.14 | 0.12 | -0.02 | 0.00 | 0.04 | 1.707 | 0.033 | 1.79 | 6.8 |
| 5.4 | 3.11 | 2.98 | 2.72 | -0.02 | -0.05 | -0.01 | 0.19 | 0.28 | 0.21 | -0.02 | -0.01 | 0.05 | 1.715 | 0.065 | 3.58 | 7.0 |
| 5.5 | 3.14 | 2.89 | 2.64 | -0.01 | -0.05 | -0.03 | 0.42 | 0.37 | 0.18 | -0.02 | -0.05 | 0.06 | 1.703 | 0.095 | 5.32 | 6.9 |
| 5.6 | 2.93 | 2.80 | 2.64 | 0.00 | -0.01 | -0.07 | 0.58 | 0.29 | 0.12 | 0.02 | -0.06 | 0.05 | 1.674 | 0.099 | 5.61 | 6.5 |
| 5.7 | 2.75 | 2.87 | 2.68 | -0.04 | 0.01 | -0.08 | 0.52 | 0.24 | 0.09 | 0.03 | -0.03 | 0.05 | 1.665 | 0.085 | 4.90 | 6.4 |
| 5.8 | 2.63 | 2.87 | 2.71 | -0.05 | 0.01 | -0.12 | 0.38 | 0.24 | 0.07 | 0.02 | -0.01 | 0.06 | 1.657 | 0.069 | 4.05 | 6.2 |
| 5.9 | 2.70 | 2.90 | 2.76 | -0.06 | -0.01 | -0.17 | 0.13 | 0.14 | 0.04 | 0.02 | 0.00 | 0.04 | 1.669 | 0.032 | 1.90 | 6.3 |
| 6.0 | 2.92 | 3.06 | 2.82 | -0.09 | -0.03 | -0.21 | 0.03 | 0.04 | 0.03 | 0.01 | 0.00 | 0.01 | 1.712 | 0.009 | 0.57 | 6.9 |
| 6.1 | 3.14 | 3.30 | 2.90 | -0.10 | -0.04 | -0.26 | 0.02 | 0.01 | 0.02 | 0.00 | 0.00 | 0.00 | 1.764 | 0.004 | 0.26 | 7.6 |
| 6.2 | 3.40 | 3.64 | 3.01 | -0.14 | -0.06 | -0.37 | 0.02 | 0.02 | 0.02 | 0.00 | 0.00 | 0.01 | 1.829 | 0.005 | 0.31 | 8.6 |
| 6.3 | 3.89 | 4.34 | 3.19 | -0.25 | -0.08 | -0.65 | 0.13 | 0.20 | 0.05 | -0.05 | 0.00 | -0.06 | 1.952 | 0.033 | 2.08 | 10.3 |
| 6.4 | 4.40 | 5.07 | 3.42 | -0.29 | -0.12 | -0.97 | 1.02 | 1.72 | 0.37 | -0.42 | 0.03 | -0.72 | 2.088 | 0.249 | 16.14 | 12.8 |
| 6.5 | 3.62 | 3.29 | 3.11 | 0.40 | -0.30 | -0.19 | 1.92 | 3.35 | 0.80 | -0.50 | -0.04 | -1.51 | 1.904 | 0.531 | 34.99 | 13.6 |
| 6.6 | 3.07 | 1.67 | 2.74 | 0.31 | -0.27 | 0.67 | 1.73 | 2.38 | 0.61 | 0.27 | -0.31 | -1.09 | 1.649 | 0.476 | 31.85 | 11.4 |
| 6.7 | 3.04 | 1.48 | 2.79 | -0.20 | -0.13 | 0.77 | 1.85 | 1.43 | 0.42 | 0.07 | -0.41 | -0.55 | 1.607 | 0.384 | 26.08 | 9.4 |
| 6.8 | 2.43 | 1.52 | 2.76 | -0.05 | 0.07 | 0.71 | 2.28 | 0.81 | 0.41 | -0.21 | -0.52 | -0.30 | 1.542 | 0.378 | 26.05 | 8.1 |
| 6.9 | 1.49 | 1.85 | 2.78 | 0.13 | 0.33 | 0.61 | 1.96 | 0.28 | 0.22 | -0.18 | -0.43 | -0.08 | 1.456 | 0.281 | 19.64 | 6.9 |
| 7.0 | 1.13 | 2.36 | 2.97 | 0.20 | 0.44 | 0.43 | 0.89 | 0.13 | 0.12 | -0.07 | -0.19 | -0.02 | 1.473 | 0.128 | 9.05 | 5.4 |
| 7.1 | 1.74 | 2.77 | 3.21 | 0.19 | 0.34 | 0.33 | 0.27 | 0.29 | 0.15 | 0.05 | -0.02 | -0.05 | 1.606 | 0.073 | 5.24 | 5.5 |
| 7.2 | 2.12 | 2.84 | 3.37 | 0.08 | 0.26 | 0.29 | 0.31 | 0.70 | 0.39 | 0.15 | 0.01 | -0.16 | 1.672 | 0.139 | 10.15 | 6.6 |
| 7.3 | 2.26 | 2.55 | 3.21 | -0.04 | 0.23 | 0.42 | 0.28 | 0.71 | 0.54 | 0.07 | 0.00 | -0.22 | 1.642 | 0.155 | 11.44 | 6.3 |
| 7.4 | 2.47 | 2.67 | 3.23 | 0.02 | 0.24 | 0.53 | 0.27 | 0.54 | 0.39 | -0.02 | -0.01 | -0.12 | 1.675 | 0.121 | 9.04 | 6.6 |
| 7.5 | 2.58 | 2.75 | 3.40 | 0.05 | 0.26 | 0.50 | 0.38 | 0.66 | 0.42 | 0.06 | 0.05 | 0.00 | 1.713 | 0.142 | 10.80 | 7.1 |
| 7.6 | 2.63 | 2.74 | 3.56 | -0.03 | 0.23 | 0.46 | 0.38 | 0.62 | 0.47 | 0.06 | 0.09 | -0.01 | 1.731 | 0.142 | 10.94 | 7.4 |
| 7.7 | 2.77 | 2.92 | 3.82 | -0.04 | 0.23 | 0.53 | 0.41 | 0.68 | 0.67 | 0.02 | 0.11 | -0.01 | 1.788 | 0.164 | 12.79 | 8.2 |
| 7.8 | 2.84 | 2.91 | 3.96 | -0.02 | 0.23 | 0.63 | 0.54 | 0.92 | 1.05 | -0.01 | 0.16 | 0.06 | 1.815 | 0.231 | 18.24 | 8.9 |
| 7.9 | 2.83 | 2.71 | 3.86 | 0.02 | 0.17 | 0.69 | 0.64 | 1.01 | 1.59 | -0.01 | 0.25 | 0.31 | 1.795 | 0.302 | 24.14 | 9.0 |
| 8.0 | 2.82 | 2.59 | 3.33 | 0.00 | 0.04 | 0.47 | 0.66 | 0.88 | 1.95 | 0.02 | 0.25 | 0.51 | 1.739 | 0.335 | 27.16 | 8.7 |
| 8.1 | 2.83 | 2.64 | 2.72 | -0.01 | -0.02 | 0.21 | 0.67 | 0.78 | 1.75 | -0.01 | 0.16 | 0.47 | 1.683 | 0.317 | 26.02 | 8.0 |
| 8.2 | 2.91 | 2.75 | 2.69 | 0.03 | 0.01 | 0.16 | 0.68 | 0.74 | 1.24 | 0.00 | 0.09 | 0.26 | 1.689 | 0.262 | 21.80 | 7.5 |
| 8.3 | 2.98 | 2.85 | 3.00 | 0.02 | 0.05 | 0.30 | 0.81 | 0.82 | 1.16 | 0.05 | 0.12 | 0.22 | 1.736 | 0.268 | 22.54 | 8.1 |
| 8.4 | 2.94 | 2.88 | 3.10 | -0.03 | 0.02 | 0.35 | 0.90 | 0.89 | 1.31 | 0.04 | 0.15 | 0.33 | 1.750 | 0.295 | 25.13 | 8.5 |
| 8.5 | 2.93 | 2.90 | 3.15 | -0.03 | -0.02 | 0.30 | 0.94 | 0.99 | 1.50 | 0.01 | 0.13 | 0.45 | 1.761 | 0.325 | 28.01 | 8.9 |
| 8.6 | 2.97 | 2.85 | 2.99 | -0.02 | -0.02 | 0.18 | 1.04 | 1.08 | 1.75 | 0.01 | 0.10 | 0.54 | 1.753 | 0.369 | 32.15 | 9.2 |
| 8.7 | 2.90 | 2.79 | 2.71 | -0.01 | -0.03 | 0.00 | 1.18 | 1.10 | 1.73 | 0.01 | 0.12 | 0.50 | 1.718 | 0.389 | 34.26 | 9.1 |
| 8.8 | 2.78 | 2.81 | 2.65 | -0.01 | -0.07 | -0.05 | 1.25 | 1.14 | 1.67 | 0.03 | 0.06 | 0.40 | 1.704 | 0.397 | 35.42 | 8.9 |
| 8.9 | 2.63 | 2.73 | 2.56 | -0.03 | -0.03 | -0.07 | 1.23 | 1.20 | 1.69 | 0.05 | 0.03 | 0.33 | 1.675 | 0.410 | 37.03 | 8.7 |
| 9.0 | 2.58 | 2.70 | 2.46 | -0.08 | -0.01 | -0.07 | 1.16 | 1.18 | 1.69 | 0.03 | 0.01 | 0.30 | 1.656 | 0.405 | 36.94 | 8.4 |
| 9.1 | 2.55 | 2.67 | 2.25 | -0.08 | 0.05 | -0.11 | 1.11 | 1.23 | 1.69 | -0.01 | 0.02 | 0.28 | 1.631 | 0.412 | 38.00 | 8.2 |
| 9.2 | 2.54 | 2.59 | 2.04 | -0.06 | 0.06 | -0.16 | 1.08 | 1.21 | 1.42 | -0.05 | 0.09 | 0.22 | 1.594 | 0.387 | 36.12 | 7.5 |
| 9.3 | 2.50 | 2.56 | 2.15 | 0.00 | 0.00 | -0.16 | 0.98 | 1.17 | 1.15 | -0.04 | 0.13 | 0.09 | 1.588 | 0.347 | 32.67 | 6.9 |
| 9.4 | 2.61 | 2.55 | 2.28 | 0.00 | -0.03 | -0.04 | 0.85 | 1.13 | 1.05 | 0.03 | 0.10 | 0.01 | 1.605 | 0.315 | 29.97 | 6.8 |
| 9.5 | 2.77 | 2.55 | 2.40 | -0.05 | -0.05 | 0.05 | 0.85 | 1.05 | 0.99 | 0.04 | 0.11 | 0.06 | 1.631 | 0.296 | 28.49 | 7.0 |
| 9.6 | 2.89 | 2.63 | 2.54 | -0.10 | -0.08 | 0.06 | 0.94 | 0.98 | 0.95 | 0.02 | 0.07 | 0.09 | 1.665 | 0.289 | 28.08 | 7.3 |
| 9.7 | 2.90 | 2.75 | 2.70 | -0.10 | -0.07 | 0.10 | 1.04 | 0.98 | 1.00 | -0.03 | 0.05 | 0.09 | 1.695 | 0.297 | 29.22 | 7.8 |
| 9.8 | 2.97 | 2.89 | 2.78 | -0.12 | -0.09 | 0.12 | 1.06 | 1.05 | 1.12 | -0.04 | 0.03 | 0.14 | 1.725 | 0.311 | 30.93 | 8.3 |
| 9.9 | 3.02 | 2.92 | 2.81 | -0.13 | -0.08 | 0.13 | 1.21 | 1.24 | 1.21 | -0.13 | -0.01 | 0.17 | 1.744 | 0.349 | 35.04 | 8.8 |
| 10.0 | 2.96 | 2.80 | 2.80 | -0.02 | -0.06 | 0.13 | 1.27 | 1.30 | 1.25 | -0.18 | -0.04 | 0.21 | 1.729 | 0.368 | 37.34 | 8.8 |
| 10.1 | 3.00 | 2.79 | 2.87 | 0.07 | -0.04 | 0.12 | 1.28 | 1.21 | 1.24 | -0.12 | -0.06 | 0.25 | 1.736 | 0.358 | 36.67 | 8.8 |
| 10.2 | 3.08 | 2.89 | 3.02 | 0.06 | 0.00 | 0.12 | 1.37 | 1.17 | 1.33 | -0.05 | -0.09 | 0.29 | 1.770 | 0.365 | 37.71 | 9.3 |
| 10.3 | 3.09 | 3.05 | 3.08 | 0.03 | 0.09 | 0.10 | 1.56 | 1.21 | 1.58 | -0.01 | -0.07 | 0.37 | 1.799 | 0.403 | 42.04 | 10.1 |
| 10.4 | 2.98 | 3.19 | 2.94 | -0.02 | 0.11 | -0.01 | 1.68 | 1.37 | 1.74 | -0.02 | -0.01 | 0.42 | 1.798 | 0.444 | 46.80 | 10.5 |
| 10.5 | 2.87 | 3.24 | 2.88 | -0.02 | 0.11 | -0.12 | 1.69 | 1.58 | 1.76 | -0.09 | 0.04 | 0.40 | 1.793 | 0.467 | 49.71 | 10.7 |
| 10.6 | 2.85 | 3.22 | 2.84 | 0.06 | 0.07 | -0.19 | 1.65 | 1.78 | 1.84 | -0.10 | 0.09 | 0.32 | 1.791 | 0.490 | 52.63 | 10.9 |
| 10.7 | 2.93 | 3.13 | 2.80 | 0.10 | 0.02 | -0.19 | 1.64 | 1.95 | 1.85 | -0.04 | 0.08 | 0.23 | 1.791 | 0.506 | 54.90 | 11.0 |
| 10.8 | 3.04 | 3.02 | 2.82 | 0.07 | 0.00 | -0.15 | 1.73 | 2.05 | 1.91 | 0.03 | 0.05 | 0.17 | 1.799 | 0.527 | 57.70 | 11.3 |
| 10.9 | 3.07 | 2.99 | 2.79 | 0.02 | 0.02 | -0.08 | 1.90 | 2.12 | 1.98 | 0.00 | 0.02 | 0.20 | 1.804 | 0.554 | 61.19 | 11.7 |
| 11.0 | 3.09 | 2.95 | 2.86 | 0.07 | 0.08 | -0.11 | 2.04 | 2.28 | 1.99 | 0.02 | 0.03 | 0.25 | 1.817 | 0.579 | 64.55 | 12.2 |
| 11.1 | 3.07 | 2.81 | 2.96 | 0.01 | 0.07 | -0.12 | 2.29 | 2.46 | 2.25 | 0.09 | 0.11 | 0.25 | 1.831 | 0.637 | 71.64 | 13.1 |
| 11.2 | 2.91 | 2.58 | 2.78 | -0.07 | 0.02 | -0.14 | 2.49 | 2.49 | 2.53 | 0.04 | 0.08 | 0.30 | 1.800 | 0.695 | 78.88 | 13.6 |
| 11.3 | 2.73 | 2.51 | 2.54 | -0.05 | 0.06 | -0.25 | 2.60 | 2.44 | 2.59 | -0.03 | 0.10 | 0.37 | 1.764 | 0.721 | 82.55 | 13.6 |
| 11.4 | 2.56 | 2.48 | 2.44 | 0.00 | 0.04 | -0.44 | 2.62 | 2.47 | 2.53 | -0.03 | 0.14 | 0.29 | 1.739 | 0.730 | 84.34 | 13.6 |
| 11.5 | 2.54 | 2.48 | 2.52 | 0.02 | 0.03 | -0.52 | 2.63 | 2.52 | 2.58 | -0.01 | 0.18 | 0.10 | 1.748 | 0.737 | 85.94 | 13.8 |
| 11.6 | 2.52 | 2.47 | 2.52 | 0.01 | -0.05 | -0.48 | 2.81 | 2.68 | 2.84 | 0.04 | 0.20 | -0.11 | 1.767 | 0.786 | 92.41 | 14.6 |
| 11.7 | 2.39 | 2.35 | 2.37 | -0.01 | -0.09 | -0.30 | 3.02 | 2.89 | 3.18 | 0.07 | 0.16 | -0.26 | 1.763 | 0.859 | 101.82 | 15.7 |
| 11.8 | 2.14 | 2.18 | 1.97 | -0.11 | -0.08 | -0.09 | 3.28 | 3.12 | 3.54 | 0.09 | 0.17 | -0.29 | 1.735 | 0.955 | 114.25 | 17.3 |
| 11.9 | 1.68 | 1.70 | 1.27 | -0.18 | -0.24 | 0.18 | 3.42 | 3.33 | 3.60 | 0.00 | 0.23 | -0.15 | 1.633 | 1.056 | 127.40 | 19.0 |
| 12.0 | 1.23 | 1.24 | 0.72 | -0.18 | -0.39 | 0.11 | 3.28 | 3.06 | 3.26 | -0.15 | -0.02 | 0.23 | 1.489 | 1.074 | 130.68 | 19.2 |
| 12.1 | 0.93 | 1.11 | 0.47 | 0.02 | -0.21 | -0.16 | 3.11 | 2.84 | 2.76 | -0.20 | -0.24 | 0.23 | 1.389 | 1.046 | 128.23 | 18.5 |
| 12.2 | 0.52 | 0.90 | 0.44 | 0.06 | 0.04 | -0.24 | 2.81 | 2.66 | 2.38 | -0.02 | -0.23 | 0.16 | 1.286 | 1.018 | 125.86 | 17.9 |
| 12.3 | 0.42 | 0.81 | 0.47 | -0.04 | 0.13 | -0.32 | 2.23 | 2.32 | 2.05 | -0.02 | -0.05 | 0.09 | 1.192 | 0.923 | 115.07 | 16.0 |
| 12.4 | 0.69 | 0.96 | 0.62 | -0.04 | 0.07 | -0.34 | 1.87 | 2.06 | 1.80 | -0.05 | 0.05 | -0.03 | 1.185 | 0.806 | 101.29 | 13.0 |
| 12.5 | 0.93 | 1.17 | 0.78 | -0.04 | 0.03 | -0.30 | 1.81 | 2.02 | 1.69 | -0.07 | 0.07 | -0.13 | 1.232 | 0.747 | 94.61 | 11.3 |
| 12.6 | 1.04 | 1.25 | 0.89 | -0.03 | -0.02 | -0.23 | 1.83 | 2.15 | 1.62 | -0.09 | 0.10 | -0.18 | 1.265 | 0.737 | 94.09 | 10.9 |
| 12.7 | 1.10 | 1.18 | 1.04 | 0.00 | -0.07 | -0.17 | 1.86 | 2.25 | 1.61 | -0.09 | 0.07 | -0.21 | 1.286 | 0.740 | 95.31 | 10.9 |
| 12.8 | 1.12 | 1.05 | 1.10 | 0.00 | -0.07 | -0.13 | 1.93 | 2.28 | 1.69 | -0.07 | 0.04 | -0.23 | 1.292 | 0.761 | 98.77 | 11.4 |
| 12.9 | 1.04 | 0.93 | 1.08 | -0.01 | -0.07 | -0.07 | 2.01 | 2.27 | 1.74 | -0.07 | 0.03 | -0.26 | 1.277 | 0.787 | 102.84 | 11.9 |
| 13.0 | 0.87 | 0.77 | 1.01 | -0.02 | -0.06 | 0.01 | 1.98 | 2.24 | 1.77 | -0.08 | 0.01 | -0.28 | 1.238 | 0.806 | 106.19 | 12.4 |
| 13.1 | 0.80 | 0.61 | 0.92 | -0.02 | -0.03 | 0.13 | 1.84 | 2.11 | 1.73 | -0.13 | 0.01 | -0.23 | 1.188 | 0.796 | 105.68 | 12.3 |
| 13.2 | 0.79 | 0.54 | 0.87 | 0.04 | -0.03 | 0.17 | 1.75 | 1.92 | 1.63 | -0.15 | 0.05 | -0.14 | 1.150 | 0.767 | 102.65 | 11.8 |
| 13.3 | 0.78 | 0.52 | 0.90 | 0.09 | -0.07 | 0.17 | 1.66 | 1.76 | 1.53 | -0.12 | 0.04 | -0.07 | 1.128 | 0.732 | 98.71 | 11.1 |
| 13.4 | 0.81 | 0.54 | 0.95 | 0.11 | -0.06 | 0.14 | 1.59 | 1.61 | 1.47 | -0.06 | 0.03 | -0.03 | 1.120 | 0.695 | 94.41 | 10.3 |
| 13.5 | 0.81 | 0.61 | 1.01 | 0.08 | -0.09 | 0.13 | 1.56 | 1.50 | 1.48 | -0.03 | 0.03 | -0.02 | 1.123 | 0.673 | 92.11 | 9.7 |
| 13.6 | 0.81 | 0.67 | 1.00 | 0.08 | -0.08 | 0.17 | 1.47 | 1.41 | 1.49 | -0.03 | -0.01 | -0.01 | 1.119 | 0.652 | 89.89 | 9.2 |
| 13.7 | 0.86 | 0.76 | 0.99 | 0.07 | -0.04 | 0.17 | 1.42 | 1.36 | 1.47 | 0.00 | -0.01 | 0.07 | 1.125 | 0.629 | 87.35 | 8.6 |
| 13.8 | 0.89 | 0.86 | 1.00 | 0.03 | -0.04 | 0.12 | 1.41 | 1.36 | 1.46 | -0.01 | 0.02 | 0.12 | 1.139 | 0.618 | 86.46 | 8.2 |
| 14.0 | 0.87 | 0.75 | 0.99 | 0.05 | -0.10 | 0.06 | 1.40 | 1.49 | 1.48 | -0.05 | 0.02 | 0.09 | 1.134 | 0.642 | 91.05 | 8.7 |
| 14.5 | 0.93 | 0.84 | 0.95 | 0.06 | 0.02 | -0.06 | 1.17 | 1.13 | 1.23 | -0.03 | -0.07 | 0.14 | 1.094 | 0.538 | 79.04 | 6.4 |
| 15.0 | 0.98 | 0.91 | 0.86 | 0.04 | -0.04 | -0.09 | 1.24 | 1.23 | 1.19 | -0.03 | -0.11 | 0.09 | 1.106 | 0.552 | 83.86 | 6.7 |
| 15.5 | 0.92 | 0.83 | 0.98 | 0.07 | 0.04 | -0.06 | 1.15 | 1.09 | 1.11 | -0.02 | -0.05 | 0.04 | 1.084 | 0.516 | 81.08 | 6.0 |
| 16.0 | 1.01 | 1.02 | 1.02 | 0.03 | 0.00 | -0.09 | 1.01 | 0.98 | 1.05 | 0.02 | -0.05 | 0.08 | 1.106 | 0.457 | 74.05 | 4.8 |
| 16.5 | 1.10 | 1.05 | 0.99 | 0.00 | 0.05 | -0.13 | 1.02 | 0.96 | 1.08 | 0.03 | 0.04 | 0.00 | 1.119 | 0.455 | 76.11 | 4.8 |
| 17.0 | 0.96 | 0.99 | 0.95 | 0.01 | 0.01 | -0.09 | 0.98 | 1.06 | 0.99 | 0.02 | 0.03 | -0.02 | 1.088 | 0.465 | 80.18 | 4.9 |
| 17.5 | 1.05 | 0.99 | 1.06 | 0.01 | -0.01 | -0.10 | 0.88 | 1.02 | 0.94 | 0.00 | 0.04 | 0.00 | 1.103 | 0.429 | 76.05 | 4.3 |
| 18.0 | 1.18 | 1.03 | 1.08 | 0.03 | -0.02 | -0.09 | 0.93 | 0.86 | 0.91 | 0.00 | 0.00 | -0.07 | 1.122 | 0.400 | 72.96 | 3.8 |
| 18.5 | 1.18 | 1.08 | 1.12 | 0.00 | -0.04 | -0.08 | 0.95 | 0.90 | 0.93 | 0.01 | 0.02 | -0.03 | 1.138 | 0.408 | 76.43 | 3.9 |
| 19.0 | 1.17 | 1.13 | 1.16 | 0.03 | -0.07 | -0.04 | 0.97 | 0.90 | 0.91 | -0.04 | -0.05 | -0.04 | 1.147 | 0.405 | 78.02 | 3.9 |
| 19.5 | 1.14 | 1.20 | 1.12 | 0.01 | 0.05 | -0.02 | 1.04 | 1.13 | 0.99 | 0.05 | -0.05 | -0.05 | 1.165 | 0.452 | 89.26 | 4.7 |
| 20.0 | 1.27 | 1.13 | 1.19 | 0.05 | 0.01 | -0.04 | 1.03 | 0.98 | 1.03 | 0.04 | -0.02 | 0.00 | 1.175 | 0.430 | 87.20 | 4.4 |
| 20.5 | 1.27 | 1.13 | 1.13 | 0.08 | -0.01 | -0.02 | 1.07 | 0.97 | 0.98 | 0.00 | -0.02 | -0.01 | 1.167 | 0.430 | 89.40 | 4.4 |
| 21.0 | 1.72 | 1.11 | 1.61 | 0.15 | -0.08 | -0.18 | 1.90 | 1.13 | 1.22 | 0.19 | -0.22 | 0.01 | 1.327 | 0.533 | 113.47 | 7.0 |
| 21.5 | 0.35 | 1.58 | 1.11 | -0.14 | -0.09 | -0.05 | 1.03 | 1.55 | 1.00 | 0.07 | 0.03 | 0.00 | 1.136 | 0.526 | 114.57 | 7.6 |
| 22.0 | 0.92 | 0.96 | 0.71 | -0.17 | 0.37 | -0.04 | 1.00 | 0.98 | 1.11 | 0.02 | 0.02 | -0.06 | 1.050 | 0.489 | 109.03 | 6.3 |
| 22.5 | 0.12 | 0.60 | 0.20 | 0.17 | 0.05 | 0.34 | 1.38 | 1.47 | 1.32 | -0.01 | 0.05 | -0.19 | 0.929 | 0.747 | 170.44 | 13.9 |
| 23.0 | 0.64 | 0.81 | 0.59 | -0.07 | -0.03 | 0.22 | 1.28 | 1.16 | 1.26 | 0.04 | 0.07 | 0.03 | 1.022 | 0.602 | 140.44 | 8.5 |
| 23.5 | 0.34 | 0.36 | 0.33 | -0.01 | 0.05 | 0.07 | 1.25 | 1.39 | 1.16 | -0.05 | 0.04 | 0.08 | 0.910 | 0.696 | 165.73 | 12.0 |
| 24.0 | 0.27 | 0.33 | 0.30 | -0.01 | -0.05 | -0.03 | 0.92 | 1.02 | 0.97 | -0.03 | 0.03 | 0.03 | 0.810 | 0.599 | 145.60 | 10.9 |
| 24.5 | 0.30 | 0.27 | 0.35 | 0.02 | -0.04 | 0.00 | 0.84 | 0.89 | 0.85 | -0.02 | 0.02 | -0.03 | 0.781 | 0.548 | 136.18 | 10.1 |
| 25.0 | 0.36 | 0.36 | 0.33 | 0.01 | -0.02 | 0.03 | 0.80 | 0.80 | 0.80 | 0.00 | 0.00 | 0.02 | 0.783 | 0.512 | 129.85 | 9.0 |

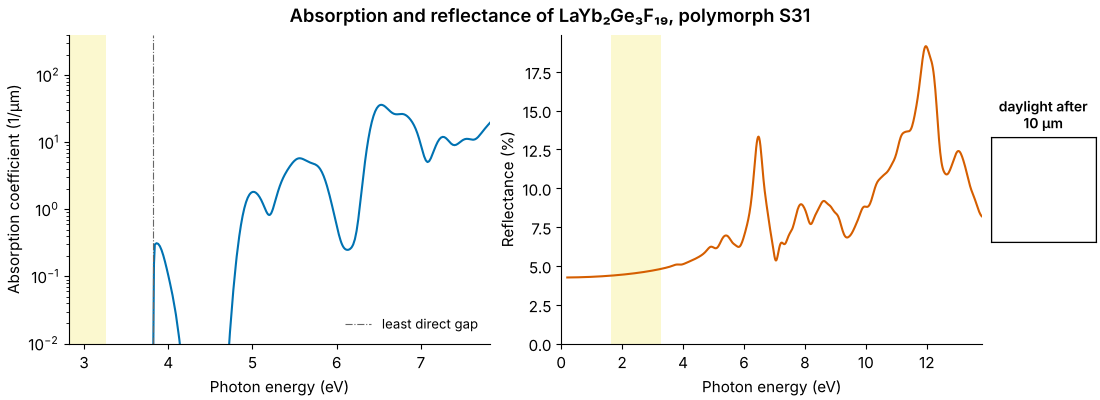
The absorption coefficient of the mean permittivity (left), and the reflectance face on as a mean over polarisations, smoothed by 0.05 eV (middle), moved down by 0.02 eV to HSE06's gap. Yellow marks the visible range. The square is the colour of daylight after 10 µm of the crystal, with no loss to reflection.

Daylight that has passed 10 µm of the crystal has the CIELAB coordinates L* 100, a* 0, b* 0, which is colourless. With no shift it has L* 100, a* 0, b* 0, which is colourless. Daylight and the eye are the CIE's standards, D65 and the observer of 1931. Excitons, which are left out, absorb below the gap, and so could colour it.

These are the most prominent peaks of the mean ε₂ between bands below 14 eV, after smoothing by 0.1 eV. The shares are those of the transitions within 0.25 eV of each, by the shells on which they start and end.

| Energy (eV) | ε₂ | Largest shares |
| --- | --- | --- |
| 5.58 | 0.31 | F p → Ge s 16%, Ge s → Ge s 15% and F p → F p 12% |
| 6.56 | 1.58 | F p → Ge p 15%, Ge s → Ge p 14% and F p → La d 10% |
| 8.88 | 1.36 | F p → Ge s 19%, F p → F p 19% and F p → La f 12% |
| 11.88 | 3.30 | F p → Yb d 26%, F p → F p 16% and F p → La d 14% |

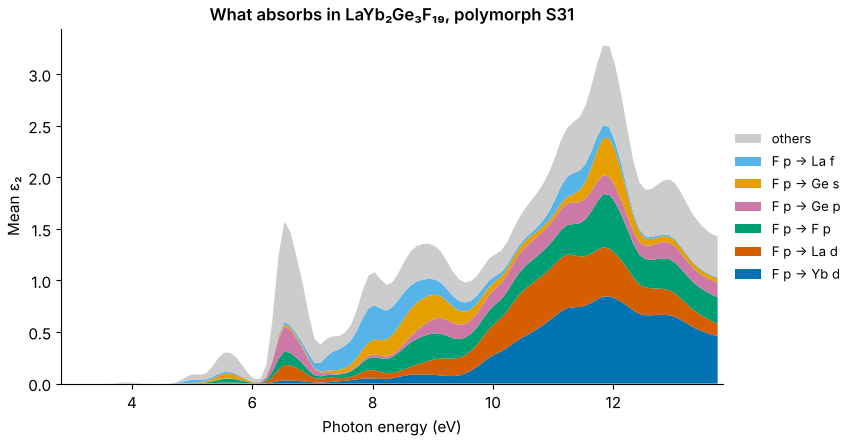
The mean ε₂, moved down by 0.02 eV to HSE06's gap, smoothed by 0.1 eV and split by the shells on which its transitions start and end. The shares are those at the coarser mesh's points, by the states' weights in the atoms' spheres.

#### Energy loss and films

A fast electron loses energy in proportion to −Im(1/ε), which peaks at a plasmon, where ε₁ passes through zero. A peak at which ε₁ stays far from zero comes from transitions between bands, and the main plasmon can lie above the range shown. Local fields, which are left out, move such peaks, and transitions above 30 eV count here only by their static part. The curve is highest near the end of its range, and isn't reliable there, since local fields can damp such a rise strongly and the calculated bands are running out.

A free-standing film of thickness d passes the share |(1 − r²) e^(iδ) / (1 − r² e^(2iδ))|² of the light, with r = (√ε − 1)/(√ε + 1) and δ = 2π √ε d/λ. The table gives it in %, for the mean permittivity.

| Wavelength (nm) | 50 nm | 200 nm | 1000 nm |
| --- | --- | --- | --- |
| 193 | 27.7 | 1.0 | 0.0 |
| 248 | 76.6 | 59.3 | 14.1 |
| 355 | 82.6 | 91.2 | 95.2 |
| 405 | 84.6 | 83.0 | 87.1 |
| 486 | 87.6 | 89.9 | 86.2 |
| 589 | 90.6 | 99.7 | 93.0 |
| 656 | 92.0 | 99.2 | 87.5 |
| 1064 | 96.6 | 84.8 | 96.9 |
| 1550 | 98.3 | 85.7 | 99.8 |
| 2500 | 99.3 | 91.8 | 93.2 |

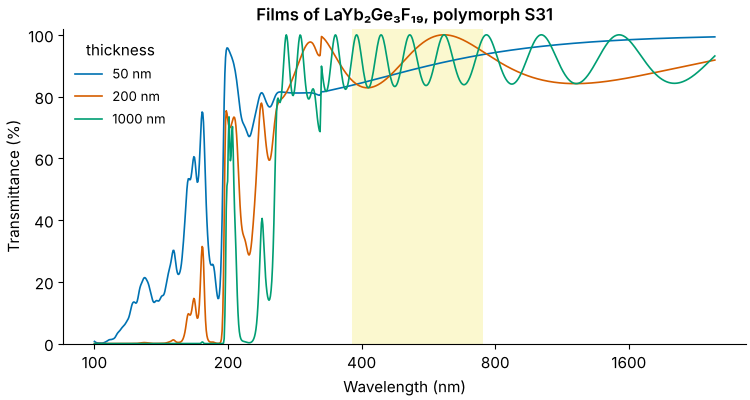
The transmittance of free-standing films of fine grains, with their interference fringes, moved down by 0.02 eV to HSE06's gap. Yellow marks the visible range.

#### Refractive index

Under the gap the principal indices are the roots of the tensor's eigenvalues, and the birefringence is the greatest less the least. The lattice's part, which lowers the index in the infrared, is left out.

| Wavelength (nm) | Least | Middle | Greatest | Mean | Birefringence |
| --- | --- | --- | --- | --- | --- |
| 355 | 1.556 | 1.570 | 1.582 | 1.569 | 0.026 |
| 405 | 1.543 | 1.556 | 1.567 | 1.555 | 0.024 |
| 486 | 1.532 | 1.543 | 1.555 | 1.543 | 0.023 |
| 589 | 1.524 | 1.535 | 1.546 | 1.535 | 0.022 |
| 656 | 1.521 | 1.532 | 1.543 | 1.532 | 0.022 |
| 1064 | 1.514 | 1.524 | 1.534 | 1.524 | 0.021 |
| 1550 | 1.511 | 1.522 | 1.532 | 1.522 | 0.021 |
| 2500 | 1.510 | 1.521 | 1.530 | 1.520 | 0.020 |
| 5000 | 1.509 | 1.520 | 1.530 | 1.520 | 0.020 |

The Abbe number is (n₅₈₉ − 1)/(n₄₈₆ − n₆₅₆) = 0.5352/0.01121 = 48. Infrared phonons and excitons, which are missing, would both lower it.

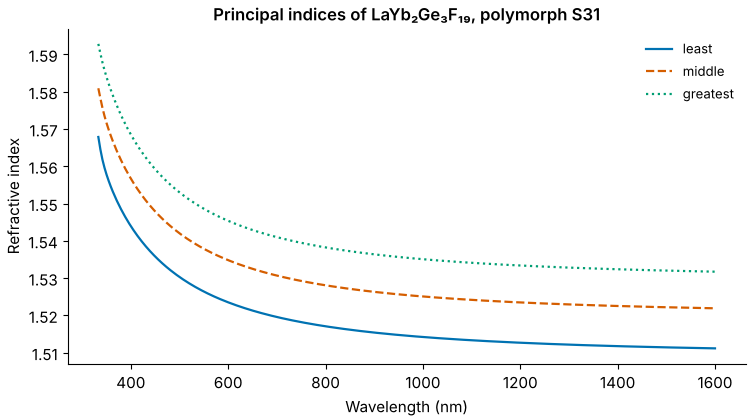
The three principal refractive indices where the crystal doesn't absorb by direct transitions, moved down by 0.02 eV to HSE06's gap. The lattice's part is left out.

Up to 2.87 eV the mean permittivity fits Sellmeier's form n² = 1.6632 + 0.6461 λ²/(λ² − 0.02377), with λ in µm, and misses by 2.3e-05 as a root mean square. From it come the group index, n − λ dn/dλ, and the dispersion of the group velocity, λ³/(2πc²) d²n/dλ². The lattice's part, which turns the dispersion negative in the infrared, is left out.

| Wavelength (nm) | Index | Group index | Dispersion (fs²/mm) |
| --- | --- | --- | --- |
| 486 | 1.543 | 1.595 | 153 |
| 589 | 1.535 | 1.568 | 113 |
| 656 | 1.532 | 1.558 | 98 |
| 1064 | 1.524 | 1.533 | 54 |
| 1550 | 1.522 | 1.526 | 36 |
| 2500 | 1.520 | 1.522 | 22 |

#### As a solar absorber

A film of thickness d with a mirror behind it absorbs the share 1 − exp(−2αd) of each energy in the standard spectrum AM1.5G (ASTM G173, 1000 W/m²), which gives its short-circuit current J. Its dark current is taken as the emission of a perfect absorber with its gap of 3.8191 eV, without spin–orbit coupling, at 300 K: J₀ = 2πq (kT)³ (x² + 2x + 2) exp(−x)/(h³c²) = 4.21e-58 mA/cm², with q the electron's charge and x the gap over kT. So a weak edge lowers the current, and isn't allowed to raise the open-circuit voltage, V = kT ln(J/J₀ + 1)/q. The efficiency is the greatest power on the diode's curve, J × V × the fill factor, over the sunlight's. All the sunlight above the gap would give 0.1 mA/cm² and 0.2%, which is Shockley and Queisser's limit. Defects, reflection and transport are left out.

| Thickness (nm) | J (mA/cm²) | Share of the light above the gap (%) | V (V) | Fill factor | Efficiency (%) |
| --- | --- | --- | --- | --- | --- |
| 50 | 0.00 | 2 | 3.247 | 0.954 | 0.0 |
| 100 | 0.00 | 4 | 3.265 | 0.954 | 0.0 |
| 200 | 0.01 | 9 | 3.282 | 0.954 | 0.0 |
| 500 | 0.01 | 20 | 3.304 | 0.955 | 0.0 |
| 1000 | 0.02 | 35 | 3.319 | 0.955 | 0.1 |
| 2000 | 0.04 | 56 | 3.331 | 0.955 | 0.1 |
| 5000 | 0.06 | 83 | 3.341 | 0.955 | 0.2 |

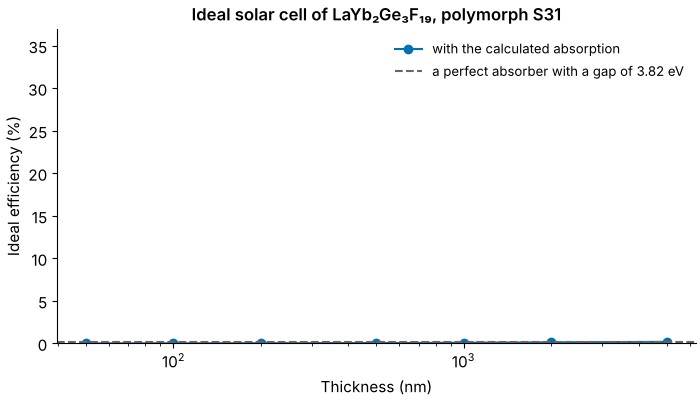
An ideal solar cell's efficiency against the film's thickness, with two passes of the light and a perfect absorber's dark current.

#### Error bars

Each value was found again from the coarser mesh's spectrum, and with the gap raised by its own error bar. Its error bar is the root of the sum of the two changes' squares. That covers the sampling of the Brillouin zone alone. The last column has each value with r²SCAN+rVV10+U's own gap. Neither covers excitons, local fields or the lattice's motion.

|  | Finer mesh | Coarser mesh | Gap raised by its error bar | ± | With no shift |
| --- | --- | --- | --- | --- | --- |
| Mean electronic permittivity after the shift | 2.309 | 2.309 | 2.309 | 0.000 | 2.307 |
| Least principal permittivity | 2.278 | 2.278 | 2.277 | 0.000 | 2.277 |
| Greatest principal permittivity | 2.340 | 2.340 | 2.339 | 0.001 | 2.338 |
| Mean index at 589 nm | 1.5352 | 1.5351 | 1.5350 | 0.0002 | 1.5345 |
| Birefringence at 589 nm without local fields | 0.0219 | 0.0219 | 0.0219 | 0.0000 | 0.0219 |
| Abbe number | 47.7 | 47.7 | 47.8 | 0.1 | 48.0 |
| Energy at which absorption first reaches 1 per µm (eV) | 4.900 | 4.900 | 4.904 | 0.004 | 4.917 |
| Absorption 0.5 eV above the least direct gap (1/µm) | 0.00 | 0.00 | 0.00 | 0.00 | 0.00 |
| Absorption 1 eV above the least direct gap (1/µm) | 0.24 | 0.24 | 0.24 | 0.01 | 0.24 |
| Ideal solar efficiency of a 500 nm film (%) | 0.04 | 0.04 | 0.04 | 0.00 | 0.04 |
| Ideal solar efficiency of a 2 µm film (%) | 0.12 | 0.12 | 0.12 | 0.00 | 0.11 |
| Solar limit of a perfect absorber with the same gap (%) | 0.22 | 0.22 | 0.21 | 0.01 | 0.19 |
| Reflectance at 589 nm (%) | 4.46 | 4.46 | 4.45 | 0.00 | 4.45 |

The error bar of HSE06's gaps is the 0.0040 eV between its two meshes, and covers the mesh alone.

#### Limits

The filling of the f shell comes from one start, and other fillings weren't searched here.

The shift rests on HSE06. Another hybrid can give another gap, which the error bars don't cover.

Local fields differ between the axes, so they can change the birefringence by far more than its error bar here. A self-consistent response to a field includes them, and this spectrum doesn't.

Gaussians at a few k-points give the absorption just above the edge as separate bumps, and what they spill under the least direct gap is cut from ε₂ but kept in ε₁. So the onset and any thin film's efficiency are rough.

Transitions within an open shell (d–d or f–f), which are weak but can set a crystal's colour, aren't described by independent electrons. Nor are the multiplets and the pull of a hole left in such a shell, so an edge that starts on one is rough.

```

mean index at 589 nm: 1.571, not 1.535 (2% more)
local fields are still left out, and the other values, tables and pictures keep the first bands
wall time: 4567 s on 16 CPU cores (Intel(R) Xeon(R) Processor)
```

Further known sources of error: the limited number of empty bands.

## Carrier masses of LaYb2Ge3F19 (S31)

The bands are VASP's, in r²SCAN, with a Hubbard U where the polymorph has one.

The values are those of state S31, which stands for the polymorph.

### The bands

The cell, in Å, is the one relaxed in r²SCAN+rVV10, with 25 atoms. Tensors below are in its Cartesian frame, directions in square brackets are the nearest short multiples of its vectors, within 8°, and k-points are fractions of its reciprocal vectors.

```
    5.2765     0.0012    -0.0127
    0.1052     7.9723     0.0186
    2.6047     0.6006     8.0983
```

The density was found in r²SCAN+U without spin–orbit coupling, in VASP, with plane waves to 500 eV on a 5×4×3 mesh. rVV10, which serves the forces, is left out. The density didn't settle in the first tries, of 100 and 156 steps, which the time below includes. The energy was then minimised directly in 79 steps, and the iterations shown are a restart from those orbitals. U − J is 6.9 eV on Yb f, as fixed by matching HSE06's gap in this compound. The moments were started opposed, as in the lowest of the calculated orders that fit this cell, and the cell ended with 0.0 μB. That state is kept at every temperature.

VASP printed these iterations, with the energy, its change and the residuals:

```
       N       E                     dE             d eps       ncg     rms          rms(c)
DAV:   1    -0.284557111324E+03   -0.28456E+03   -0.22283E-03 34629   0.341E-01    0.643E-01
DAV:   2    -0.284557121205E+03   -0.98815E-05   -0.19387E-04 18375   0.109E-01    0.595E-01
DAV:   3    -0.284557117366E+03    0.38393E-05   -0.31667E-05 13479   0.190E-01    0.308E-01
DAV:   4    -0.284557113420E+03    0.39459E-05   -0.15998E-05 11814   0.156E-01    0.141E-01
DAV:   5    -0.284557114796E+03   -0.13756E-05   -0.19196E-05 11265   0.980E-02
   1 F= -.28455711E+03 E0= -.28455711E+03  d E =-.408828E-15  mag=    -0.0000
```

Transport needs the bands' slopes within a few kT of each edge, which a uniform mesh smooths over where a valley is narrow. So the levels were found on an 8×6×6 mesh. No band bends sharply enough near an edge to need a finer spacing there. The mesh has 148 distinct k-points. 2 valence and 12 conduction levels come within 1.2 eV of the edges, and BoltzTraP2 fitted each by a Fourier series that reaches 90 Å in real space. The density, the levels and the fit took 8663 s on 60 CPUs (AMD EPYC).

These are the levels in eV that VASP returned at those k-points, beginning with the nearest to either edge. V1 is the highest valence level and C1 the lowest conduction level.

| k | V2 | V1 | C1 | C2 | C3 |
| --- | --- | --- | --- | --- | --- |
| (0.5, 0.5, 0) | 0.7299 | 0.7311 | 4.5712 | 4.7428 | 5.6418 |
| (0.5, 0.333, 0) | 0.7295 | 0.7307 | 4.5712 | 4.7424 | 5.6401 |
| (0.5, 0, 0) | 0.7287 | 0.7300 | 4.5713 | 4.7416 | 5.6351 |
| (0.5, 0.167, 0) | 0.7290 | 0.7303 | 4.5713 | 4.7418 | 5.6367 |
| (0.5, 0.333, 0.167) | 0.7254 | 0.7269 | 4.5714 | 4.7426 | 5.6435 |
| (0.5, 0.333, −0.167) | 0.7265 | 0.7280 | 4.5714 | 4.7426 | 5.6430 |
| (0.5, 0.5, 0.167) | 0.7261 | 0.7276 | 4.5714 | 4.7429 | 5.6449 |
| (0.5, 0.167, 0.167) | 0.7250 | 0.7265 | 4.5715 | 4.7420 | 5.6405 |
| (0.5, 0.167, −0.167) | 0.7263 | 0.7277 | 4.5715 | 4.7420 | 5.6397 |
| (0.5, 0, 0.167) | 0.7255 | 0.7271 | 4.5716 | 4.7416 | 5.6386 |
| (0.5, 0.5, 0.333) | 0.7188 | 0.7208 | 4.5717 | 4.7431 | 5.6515 |
| (0.375, 0.333, 0) | 0.7214 | 0.7228 | 4.5718 | 4.7431 | 5.6399 |
| (0.375, 0.333, 0.167) | 0.7154 | 0.7174 | 4.5718 | 4.7433 | 5.6428 |
| (0.375, 0.5, 0) | 0.7236 | 0.7249 | 4.5718 | 4.7435 | 5.6412 |
| (0.5, 0.333, 0.333) | 0.7181 | 0.7200 | 4.5718 | 4.7428 | 5.6505 |
| (0.5, 0.333, −0.333) | 0.7194 | 0.7214 | 4.5718 | 4.7428 | 5.6502 |
| (0.375, 0.167, 0) | 0.7185 | 0.7199 | 4.5719 | 4.7426 | 5.6353 |
| (0.375, 0.167, 0.167) | 0.7127 | 0.7147 | 4.5719 | 4.7428 | 5.6386 |
| (0.375, 0.333, −0.167) | 0.7226 | 0.7237 | 4.5719 | 4.7430 | 5.6429 |
| (0.375, 0.5, 0.167) | 0.7184 | 0.7202 | 4.5719 | 4.7438 | 5.6445 |
| (0.375, 0.5, −0.167) | 0.7236 | 0.7246 | 4.5719 | 4.7434 | 5.6437 |
| (0.375, −0.333, 0) | 0.7228 | 0.7240 | 4.5719 | 4.7434 | 5.6376 |
| (0.5, 0.167, 0.333) | 0.7182 | 0.7202 | 4.5719 | 4.7422 | 5.6484 |
| (0.5, 0.5, 0.5) | 0.7151 | 0.7174 | 4.5719 | 4.7433 | 5.6552 |
| (0.375, 0, 0) | 0.7177 | 0.7190 | 4.5720 | 4.7425 | 5.6315 |
| (0.375, 0, 0.167) | 0.7129 | 0.7148 | 4.5720 | 4.7426 | 5.6356 |
| (0.375, 0.333, 0.333) | 0.7108 | 0.7131 | 4.5720 | 4.7435 | 5.6497 |
| (0.375, −0.333, 0.167) | 0.7185 | 0.7203 | 4.5720 | 4.7437 | 5.6418 |
| (0.375, −0.167, 0) | 0.7198 | 0.7210 | 4.5720 | 4.7429 | 5.6326 |
| (0.375, −0.167, 0.167) | 0.7157 | 0.7176 | 4.5720 | 4.7431 | 5.6372 |
| (0.5, 0.167, −0.333) | 0.7197 | 0.7216 | 4.5720 | 4.7422 | 5.6480 |
| (0.5, 0.333, 0.5) | 0.7153 | 0.7175 | 4.5720 | 4.7429 | 5.6546 |
| (0.375, 0.167, 0.333) | 0.7088 | 0.7111 | 4.5721 | 4.7429 | 5.6478 |
| (0.375, 0.167, −0.167) | 0.7202 | 0.7214 | 4.5721 | 4.7425 | 5.6392 |
| (0.375, 0.333, 0.5) | 0.7121 | 0.7141 | 4.5721 | 4.7433 | 5.6535 |
| (0.375, 0.333, −0.333) | 0.7179 | 0.7194 | 4.5721 | 4.7431 | 5.6493 |
| (0.375, 0.5, 0.333) | 0.7131 | 0.7153 | 4.5721 | 4.7439 | 5.6508 |
| (0.375, 0.5, −0.333) | 0.7183 | 0.7197 | 4.5721 | 4.7434 | 5.6497 |
| (0.375, −0.333, −0.167) | 0.7222 | 0.7232 | 4.5721 | 4.7432 | 5.6407 |
| (0.5, 0, 0.333) | 0.7191 | 0.7210 | 4.5721 | 4.7419 | 5.6471 |
| (0.375, 0.5, 0.5) | 0.7131 | 0.7151 | 4.5722 | 4.7437 | 5.6536 |
| (0.5, 0.167, 0.5) | 0.7156 | 0.7178 | 4.5722 | 4.7423 | 5.6536 |
| (0.375, 0, −0.167) | 0.7189 | 0.7200 | 4.5723 | 4.7424 | 5.6363 |
| (0.375, −0.333, 0.333) | 0.7137 | 0.7158 | 4.5723 | 4.7438 | 5.6500 |
| (0.375, −0.167, −0.167) | 0.7199 | 0.7209 | 4.5723 | 4.7428 | 5.6370 |
| (0.375, 0, 0.333) | 0.7093 | 0.7116 | 4.5724 | 4.7428 | 5.6468 |
| (0.375, 0.167, 0.5) | 0.7108 | 0.7129 | 4.5724 | 4.7429 | 5.6528 |
| (0.375, 0.167, −0.333) | 0.7164 | 0.7179 | 4.5724 | 4.7426 | 5.6472 |
| (0.375, −0.333, −0.333) | 0.7173 | 0.7186 | 4.5724 | 4.7433 | 5.6480 |
| (0.375, −0.167, 0.333) | 0.7117 | 0.7139 | 4.5724 | 4.7432 | 5.6479 |
| (0.5, 0, 0.5) | 0.7159 | 0.7181 | 4.5724 | 4.7421 | 5.6531 |
| (0.25, 0.333, 0.5) | 0.7058 | 0.7074 | 4.5725 | 4.7448 | 5.6501 |
| (0.375, −0.333, 0.5) | 0.7130 | 0.7150 | 4.5725 | 4.7436 | 5.6531 |
| (0, 0.5, 0.5) | 0.7028 | 0.7037 | 4.5726 | 4.7480 | 5.6453 |
| (0.375, 0, 0.5) | 0.7106 | 0.7126 | 4.5726 | 4.7427 | 5.6524 |
| (0.375, 0, −0.333) | 0.7154 | 0.7168 | 4.5726 | 4.7425 | 5.6455 |
| (0.125, 0.5, 0.5) | 0.7046 | 0.7056 | 4.5727 | 4.7470 | 5.6468 |
| (0.25, 0.333, 0.333) | 0.6988 | 0.7007 | 4.5727 | 4.7450 | 5.6460 |
| (0.25, 0.333, −0.333) | 0.7105 | 0.7116 | 4.5727 | 4.7447 | 5.6467 |
| (0.25, 0.5, 0.5) | 0.7087 | 0.7102 | 4.5727 | 4.7451 | 5.6502 |
| (0.25, 0.5, −0.333) | 0.7125 | 0.7134 | 4.5727 | 4.7450 | 5.6468 |
| (0.375, −0.167, 0.5) | 0.7117 | 0.7137 | 4.5727 | 4.7431 | 5.6525 |
| (0.375, −0.167, −0.333) | 0.7158 | 0.7172 | 4.5727 | 4.7429 | 5.6460 |
| (0.125, 0.333, 0.5) | 0.7005 | 0.7017 | 4.5729 | 4.7468 | 5.6470 |
| (0.25, 0.167, 0.333) | 0.6914 | 0.6934 | 4.5729 | 4.7447 | 5.6443 |
| (0.25, 0.167, 0.5) | 0.7010 | 0.7027 | 4.5729 | 4.7446 | 5.6505 |
| (0.25, 0.5, 0.333) | 0.7044 | 0.7062 | 4.5729 | 4.7454 | 5.6480 |
| (0, 0.333, 0.5) | 0.6987 | 0.6997 | 4.5730 | 4.7480 | 5.6463 |
| (0.125, 0.5, −0.333) | 0.7039 | 0.7047 | 4.5730 | 4.7470 | 5.6439 |
| (0.25, 0.333, 0.167) | 0.6964 | 0.6983 | 4.5730 | 4.7451 | 5.6378 |
| (0.25, 0.333, −0.167) | 0.7082 | 0.7092 | 4.5730 | 4.7448 | 5.6398 |
| (0.25, 0.5, −0.167) | 0.7118 | 0.7126 | 4.5730 | 4.7451 | 5.6413 |
| (0.25, 0.167, 0.167) | 0.6862 | 0.6881 | 4.5731 | 4.7447 | 5.6315 |
| (0.25, 0.5, 0.167) | 0.7038 | 0.7055 | 4.5731 | 4.7455 | 5.6416 |
| (0.25, −0.333, 0.333) | 0.7027 | 0.7046 | 4.5731 | 4.7454 | 5.6486 |
| (0.25, −0.333, 0.5) | 0.7069 | 0.7083 | 4.5731 | 4.7453 | 5.6506 |
| (0.25, −0.333, −0.333) | 0.7094 | 0.7102 | 4.5731 | 4.7451 | 5.6450 |
| (0, 0.5, 0.333) | 0.6975 | 0.6984 | 4.5732 | 4.7479 | 5.6425 |
| (0.125, 0.333, −0.333) | 0.7004 | 0.7014 | 4.5732 | 4.7469 | 5.6442 |
| (0.125, −0.333, 0.5) | 0.7011 | 0.7021 | 4.5732 | 4.7472 | 5.6481 |
| (0.25, 0, 0.333) | 0.6897 | 0.6918 | 4.5732 | 4.7448 | 5.6446 |
| (0.25, 0.167, −0.333) | 0.7054 | 0.7066 | 4.5732 | 4.7445 | 5.6447 |
| (0.25, 0.333, 0) | 0.7012 | 0.7026 | 4.5732 | 4.7450 | 5.6351 |
| (0.25, 0.5, 0) | 0.7075 | 0.7088 | 4.5732 | 4.7453 | 5.6385 |
| (0.25, −0.333, −0.167) | 0.7076 | 0.7083 | 4.5732 | 4.7451 | 5.6376 |
| (0.125, 0.333, 0.333) | 0.6897 | 0.6910 | 4.5733 | 4.7469 | 5.6415 |
| (0.125, 0.5, 0.333) | 0.6977 | 0.6989 | 4.5733 | 4.7471 | 5.6444 |
| (0.25, 0, 0.167) | 0.6833 | 0.6852 | 4.5733 | 4.7447 | 5.6282 |
| (0.25, 0, 0.5) | 0.6991 | 0.7008 | 4.5733 | 4.7446 | 5.6510 |
| (0.25, −0.333, 0) | 0.7034 | 0.7045 | 4.5733 | 4.7453 | 5.6346 |
| (0.25, −0.333, 0.167) | 0.7010 | 0.7027 | 4.5733 | 4.7455 | 5.6400 |
| (0.25, −0.167, 0.167) | 0.6907 | 0.6925 | 4.5733 | 4.7451 | 5.6331 |
| (0.25, −0.167, 0.333) | 0.6955 | 0.6974 | 4.5733 | 4.7451 | 5.6470 |
| (0.25, 0.167, 0) | 0.6907 | 0.6922 | 4.5734 | 4.7447 | 5.6273 |
| (0.25, 0.167, −0.167) | 0.7003 | 0.7014 | 4.5734 | 4.7445 | 5.6342 |
| (0.25, −0.167, 0.5) | 0.7021 | 0.7036 | 4.5734 | 4.7451 | 5.6510 |
| (0, 0.333, 0.333) | 0.6899 | 0.6907 | 4.5735 | 4.7479 | 5.6400 |
| (0, 0.333, −0.333) | 0.6927 | 0.6937 | 4.5735 | 4.7480 | 5.6438 |
| (0.125, 0.167, 0.5) | 0.6931 | 0.6944 | 4.5735 | 4.7468 | 5.6486 |
| (0.125, −0.333, −0.333) | 0.6983 | 0.6989 | 4.5735 | 4.7471 | 5.6422 |
| (0.25, −0.167, 0) | 0.6929 | 0.6940 | 4.5735 | 4.7450 | 5.6259 |
| (0.125, −0.333, 0.333) | 0.6935 | 0.6949 | 4.5736 | 4.7472 | 5.6460 |
| (0.25, 0, 0) | 0.6865 | 0.6878 | 4.5736 | 4.7447 | 5.6218 |
| (0.25, 0, −0.333) | 0.7022 | 0.7033 | 4.5736 | 4.7446 | 5.6426 |
| (0.25, −0.167, −0.333) | 0.7042 | 0.7051 | 4.5736 | 4.7449 | 5.6429 |
| (0.25, −0.167, −0.167) | 0.6997 | 0.7004 | 4.5736 | 4.7449 | 5.6316 |
| (0.125, 0.167, 0.333) | 0.6773 | 0.6788 | 4.5737 | 4.7468 | 5.6393 |
| (0.25, 0, −0.167) | 0.6960 | 0.6969 | 4.5737 | 4.7446 | 5.6296 |
| (0, 0.167, 0.5) | 0.6903 | 0.6915 | 4.5738 | 4.7480 | 5.6485 |
| (0.125, 0.167, −0.333) | 0.6911 | 0.6922 | 4.5739 | 4.7469 | 5.6421 |
| (0.125, 0.5, −0.167) | 0.6964 | 0.6971 | 4.5739 | 4.7470 | 5.6378 |
| (0.125, −0.167, 0.5) | 0.6936 | 0.6948 | 4.5739 | 4.7471 | 5.6497 |
| (0.125, 0, 0.333) | 0.6731 | 0.6747 | 4.5740 | 4.7470 | 5.6398 |
| (0.125, 0, 0.5) | 0.6896 | 0.6910 | 4.5740 | 4.7470 | 5.6500 |
| (0.125, −0.167, 0.333) | 0.6812 | 0.6827 | 4.5740 | 4.7472 | 5.6440 |
| (0.125, 0.333, −0.167) | 0.6895 | 0.6904 | 4.5741 | 4.7470 | 5.6352 |
| (0, 0, 0.5) | 0.6862 | 0.6875 | 4.5742 | 4.7480 | 5.6496 |
| (0, 0.167, 0.333) | 0.6771 | 0.6781 | 4.5742 | 4.7480 | 5.6372 |
| (0, 0.167, −0.333) | 0.6800 | 0.6812 | 4.5742 | 4.7480 | 5.6412 |
| (0.125, 0.333, 0.167) | 0.6786 | 0.6798 | 4.5742 | 4.7469 | 5.6312 |
| (0.125, 0.5, 0.167) | 0.6902 | 0.6914 | 4.5742 | 4.7471 | 5.6374 |
| (0.125, −0.167, −0.333) | 0.6890 | 0.6898 | 4.5742 | 4.7471 | 5.6398 |
| (0.125, 0, −0.333) | 0.6853 | 0.6863 | 4.5743 | 4.7470 | 5.6390 |
| (0.125, −0.333, 0.167) | 0.6831 | 0.6843 | 4.5743 | 4.7472 | 5.6357 |
| (0.125, −0.333, −0.167) | 0.6880 | 0.6885 | 4.5743 | 4.7472 | 5.6332 |
| (0, 0.5, 0.167) | 0.6869 | 0.6876 | 4.5744 | 4.7478 | 5.6352 |
| (0.125, 0.167, 0.167) | 0.6593 | 0.6606 | 4.5744 | 4.7469 | 5.6205 |
| (0.125, 0.5, 0) | 0.6896 | 0.6905 | 4.5745 | 4.7471 | 5.6337 |
| (0.125, −0.167, 0.167) | 0.6639 | 0.6653 | 4.5745 | 4.7472 | 5.6245 |
| (0, 0, 0.333) | 0.6721 | 0.6732 | 4.5746 | 4.7480 | 5.6364 |
| (0, 0.333, 0.167) | 0.6749 | 0.6754 | 4.5746 | 4.7479 | 5.6286 |
| (0, 0.333, −0.167) | 0.6777 | 0.6786 | 4.5746 | 4.7479 | 5.6325 |
| (0.125, 0, 0.167) | 0.6517 | 0.6531 | 4.5746 | 4.7470 | 5.6149 |
| (0.125, 0.167, −0.167) | 0.6735 | 0.6745 | 4.5746 | 4.7469 | 5.6259 |
| (0.125, 0.333, 0) | 0.6785 | 0.6795 | 4.5746 | 4.7470 | 5.6276 |
| (0.125, −0.333, 0) | 0.6802 | 0.6810 | 4.5746 | 4.7471 | 5.6287 |
| (0.125, −0.167, −0.167) | 0.6719 | 0.6725 | 4.5748 | 4.7472 | 5.6233 |
| (0.125, 0, −0.167) | 0.6645 | 0.6654 | 4.5749 | 4.7470 | 5.6181 |
| (0.125, 0.167, 0) | 0.6573 | 0.6584 | 4.5749 | 4.7470 | 5.6134 |
| (0, 0.5, 0) | 0.6816 | 0.6822 | 4.5750 | 4.7479 | 5.6304 |
| (0.125, 0, 0) | 0.6474 | 0.6485 | 4.5750 | 4.7470 | 5.6039 |
| (0.125, −0.167, 0) | 0.6591 | 0.6600 | 4.5750 | 4.7471 | 5.6136 |
| (0, 0.167, 0.167) | 0.6530 | 0.6537 | 4.5751 | 4.7480 | 5.6151 |
| (0, 0.167, −0.167) | 0.6560 | 0.6570 | 4.5751 | 4.7481 | 5.6189 |
| (0, 0.333, 0) | 0.6687 | 0.6693 | 4.5752 | 4.7479 | 5.6232 |
| (0, 0, 0.167) | 0.6431 | 0.6440 | 4.5753 | 4.7481 | 5.6073 |
| (0, 0.167, 0) | 0.6420 | 0.6427 | 4.5755 | 4.7480 | 5.6035 |
| (0, 0, 0) | 0.6283 | 0.6291 | 4.5757 | 4.7481 | 5.5901 |

BoltzTraP2 returned 0.7311 eV for the valence band's top and 4.5712 eV for the conduction band's bottom. Their difference is a gap of 3.840 eV, against 0.553 eV in the run that relaxed the cell, which had rVV10 and other settings, and no Hubbard term. The gap is left as it is, with no hybrid's correction.

A series can swing between its points, so 28 further k-points beside the edges were calculated and kept out of the fit:

| k | V1 calculated | V1 fitted | C1 calculated | C1 fitted |
| --- | --- | --- | --- | --- |
| (−0.496, −0.012, −0.007) | 0.7300 | 0.7300 | 4.5714 | 4.5713 |
| (0.48, −0.009, 0.019) | 0.7297 | 0.7297 | 4.5714 | 4.5713 |
| (0.488, 0.032, −0.047) | 0.7298 | 0.7298 | 4.5714 | 4.5713 |
| (0.449, 0.059, 0.038) | 0.7277 | 0.7276 | 4.5714 | 4.5714 |
| (−0.496, −0.012, 0.159) | 0.7274 | 0.7274 | 4.5716 | 4.5716 |
| (0.48, −0.009, 0.185) | 0.7259 | 0.7259 | 4.5717 | 4.5716 |
| (0.488, 0.032, 0.12) | 0.7281 | 0.7281 | 4.5715 | 4.5715 |
| (0.449, 0.059, 0.205) | 0.7227 | 0.7227 | 4.5717 | 4.5717 |
| (−0.496, 0.155, −0.007) | 0.7302 | 0.7303 | 4.5713 | 4.5713 |
| (0.48, 0.158, 0.019) | 0.7297 | 0.7298 | 4.5713 | 4.5713 |
| (0.488, 0.199, −0.047) | 0.7302 | 0.7302 | 4.5713 | 4.5713 |
| (0.449, 0.226, 0.038) | 0.7280 | 0.7280 | 4.5713 | 4.5713 |
| (−0.496, 0.155, 0.159) | 0.7269 | 0.7268 | 4.5715 | 4.5715 |
| (0.48, 0.158, 0.185) | 0.7252 | 0.7251 | 4.5715 | 4.5715 |
| (0.488, 0.199, 0.12) | 0.7279 | 0.7278 | 4.5714 | 4.5714 |
| (0.449, 0.226, 0.205) | 0.7224 | 0.7224 | 4.5716 | 4.5715 |
| (−0.496, 0.155, −0.174) | 0.7274 | 0.7274 | 4.5715 | 4.5715 |
| (0.48, 0.158, −0.148) | 0.7283 | 0.7283 | 4.5715 | 4.5715 |
| (0.488, 0.199, −0.214) | 0.7263 | 0.7263 | 4.5716 | 4.5716 |
| (0.449, 0.226, −0.129) | 0.7281 | 0.7281 | 4.5715 | 4.5715 |
| (−0.496, 0.322, −0.007) | 0.7307 | 0.7307 | 4.5712 | 4.5712 |
| (0.48, 0.325, 0.019) | 0.7302 | 0.7302 | 4.5712 | 4.5712 |
| (0.488, 0.365, −0.047) | 0.7307 | 0.7306 | 4.5712 | 4.5712 |
| (0.449, 0.392, 0.038) | 0.7291 | 0.7290 | 4.5713 | 4.5713 |
| (−0.496, 0.488, −0.007) | 0.7311 | 0.7311 | 4.5712 | 4.5712 |
| (0.48, 0.491, 0.019) | 0.7309 | 0.7308 | 4.5712 | 4.5712 |
| (0.488, −0.468, −0.047) | 0.7308 | 0.7308 | 4.5712 | 4.5712 |
| (0.449, −0.441, 0.038) | 0.7297 | 0.7297 | 4.5713 | 4.5713 |

Over all the bands, weighted by how near each level is to its edge, the root mean square miss is 0.1 meV. The series doesn't overshoot the calculated edges.

### Valleys and band edges

A valley is a minimum of a band's distance from the gap. Minima with a barrier of under 15 meV between them count as one valley, which is placed at a point of symmetry if it holds one, and its depth is that of its lowest point. These lie within 0.3 eV of their edge. Copies are those that symmetry makes, less any that are joined in that way, and more copies or bands hold more carriers at the same energy. Each band here holds one electron to a cell, since the two spins are counted apart.

| Carriers | k | Depth (eV) | Copies | Bands |
| --- | --- | --- | --- | --- |
| holes | (0.5, 0.5, 0) | 0.000 | 1 | 2 |
| electrons | (0.5, 0.5, 0) | 0.000 | 1 | 1 |
| electrons | (0.5, 0, 0) | 0.170 | 1 | 1 |

The highest valence band is 0.10 eV wide among the calculated points, and the lowest conduction band 0.00 eV.

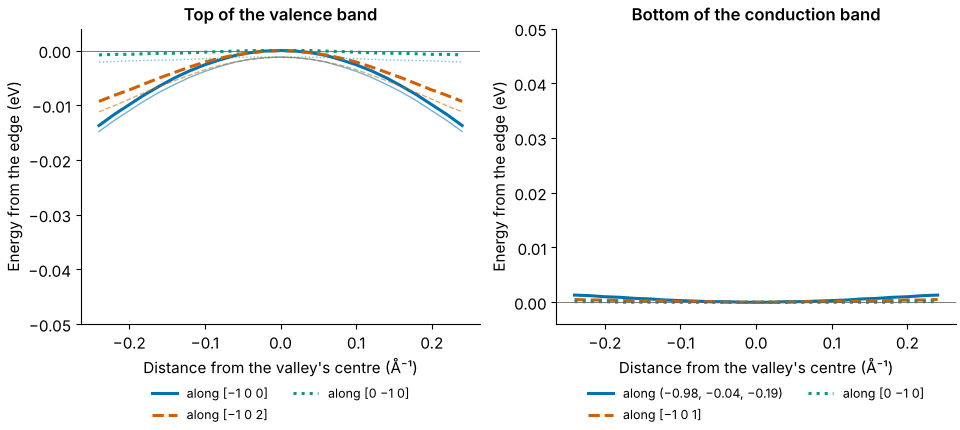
The interpolated bands of LaYb2Ge3F19 (S31) near each edge, in r²SCAN+U, along the three principal axes of that side's conductivity. Thick lines are the band at the edge, and thin ones any of the next three that come into view. The two panels have their own scales.

The band at the holes' edge, in eV from that edge, through k = (0.5, 0.5, 0):

| Distance (Å⁻¹) | Along [−1 0 0] | Along [−1 0 2] | Along [0 −1 0] |
| --- | --- | --- | --- |
| −0.24 | −0.0137 | −0.0093 | −0.0008 |
| −0.22 | −0.0117 | −0.0082 | −0.0007 |
| −0.20 | −0.0099 | −0.0072 | −0.0007 |
| −0.18 | −0.0081 | −0.0061 | −0.0006 |
| −0.16 | −0.0065 | −0.0050 | −0.0005 |
| −0.14 | −0.0050 | −0.0040 | −0.0005 |
| −0.12 | −0.0037 | −0.0030 | −0.0004 |
| −0.10 | −0.0026 | −0.0021 | −0.0003 |
| −0.08 | −0.0017 | −0.0014 | −0.0002 |
| −0.06 | −0.0009 | −0.0008 | −0.0001 |
| −0.04 | −0.0004 | −0.0004 | 0.0000 |
| −0.02 | −0.0001 | −0.0001 | 0.0000 |
| 0.00 | 0.0000 | 0.0000 | 0.0000 |
| 0.02 | −0.0001 | −0.0001 | 0.0000 |
| 0.04 | −0.0004 | −0.0004 | 0.0000 |
| 0.06 | −0.0009 | −0.0008 | −0.0001 |
| 0.08 | −0.0017 | −0.0014 | −0.0002 |
| 0.10 | −0.0026 | −0.0021 | −0.0003 |
| 0.12 | −0.0037 | −0.0030 | −0.0004 |
| 0.14 | −0.0050 | −0.0040 | −0.0005 |
| 0.16 | −0.0065 | −0.0050 | −0.0005 |
| 0.18 | −0.0081 | −0.0061 | −0.0006 |
| 0.20 | −0.0099 | −0.0072 | −0.0007 |
| 0.22 | −0.0117 | −0.0082 | −0.0007 |
| 0.24 | −0.0137 | −0.0093 | −0.0008 |

Its rise is its mean move away from the gap at ±0.04 Å⁻¹, and a parabola has m/mₑ = 3.81 eV Å² × k² over that rise. These masses are the fitted series' at this one point, and the next section's average over all the warm carriers.

| Along | Rise (meV) | Mass (mₑ) |
| --- | --- | --- |
| [−1 0 0] | 0.40 | 15 |
| [−1 0 2] | 0.40 | 15 |
| [0 −1 0] | 0.00 | flat |

The band at the electrons' edge, in eV from that edge, through k = (0.5, 0.5, 0):

| Distance (Å⁻¹) | Along (−0.98, −0.04, −0.19) | Along [−1 0 1] | Along [0 −1 0] |
| --- | --- | --- | --- |
| −0.24 | 0.0013 | 0.0005 | 0.0001 |
| −0.22 | 0.0012 | 0.0004 | 0.0001 |
| −0.20 | 0.0010 | 0.0004 | 0.0001 |
| −0.18 | 0.0009 | 0.0003 | 0.0000 |
| −0.16 | 0.0007 | 0.0003 | 0.0000 |
| −0.14 | 0.0006 | 0.0002 | 0.0000 |
| −0.12 | 0.0004 | 0.0002 | 0.0000 |
| −0.10 | 0.0003 | 0.0001 | 0.0000 |
| −0.08 | 0.0002 | 0.0001 | 0.0000 |
| −0.06 | 0.0001 | 0.0001 | 0.0000 |
| −0.04 | 0.0001 | 0.0000 | 0.0000 |
| −0.02 | 0.0000 | 0.0000 | 0.0000 |
| 0.00 | 0.0000 | 0.0000 | 0.0000 |
| 0.02 | 0.0000 | 0.0000 | 0.0000 |
| 0.04 | 0.0001 | 0.0000 | 0.0000 |
| 0.06 | 0.0001 | 0.0001 | 0.0000 |
| 0.08 | 0.0002 | 0.0001 | 0.0000 |
| 0.10 | 0.0003 | 0.0001 | 0.0000 |
| 0.12 | 0.0004 | 0.0002 | 0.0000 |
| 0.14 | 0.0006 | 0.0002 | 0.0000 |
| 0.16 | 0.0007 | 0.0003 | 0.0000 |
| 0.18 | 0.0009 | 0.0003 | 0.0000 |
| 0.20 | 0.0010 | 0.0004 | 0.0001 |
| 0.22 | 0.0012 | 0.0004 | 0.0001 |
| 0.24 | 0.0013 | 0.0005 | 0.0001 |

Its rises and masses are found in the same way.

| Along | Rise (meV) | Mass (mₑ) |
| --- | --- | --- |
| (−0.98, −0.04, −0.19) | 0.10 | flat |
| [−1 0 1] | 0.00 | flat |
| [0 −1 0] | 0.00 | flat |

### Effective masses

The mass that counts for conduction averages over every valley and band that the carriers occupy. With one time τ between collisions, σ = ne²τ/m, so the calculated σ/τ and n give the tensor 1/m without any knowledge of τ.

For holes at 300 K, BoltzTraP2 returned these densities and conductivities, with σ/τ in 10¹⁶ S/(m s):

| Fermi level into the band (eV) | Holes per cm³ | xx | xy | xz | yy | yz | zz |
| --- | --- | --- | --- | --- | --- | --- | --- |
| −0.310 | 1.41×10¹⁶ | 0.0014 | 0.0000 | −0.0001 | 0.0003 | 0.0000 | 0.0005 |
| −0.290 | 3.05×10¹⁶ | 0.0030 | 0.0000 | −0.0002 | 0.0006 | 0.0000 | 0.0010 |
| −0.270 | 6.61×10¹⁶ | 0.0064 | −0.0001 | −0.0003 | 0.0014 | 0.0001 | 0.0021 |
| −0.250 | 1.43×10¹⁷ | 0.0139 | −0.0002 | −0.0008 | 0.0030 | 0.0002 | 0.0046 |
| −0.230 | 3.11×10¹⁷ | 0.0301 | −0.0005 | −0.0016 | 0.0065 | 0.0004 | 0.0101 |
| −0.210 | 6.73×10¹⁷ | 0.0653 | −0.0011 | −0.0036 | 0.0140 | 0.0009 | 0.0218 |
| −0.190 | 1.46×10¹⁸ | 0.1414 | −0.0023 | −0.0077 | 0.0304 | 0.0020 | 0.0473 |
| −0.170 | 3.16×10¹⁸ | 0.3064 | −0.0050 | −0.0167 | 0.0659 | 0.0043 | 0.1024 |
| −0.150 | 6.85×10¹⁸ | 0.6633 | −0.0109 | −0.0361 | 0.1427 | 0.0094 | 0.2217 |
| −0.130 | 1.48×10¹⁹ | 1.4337 | −0.0236 | −0.0780 | 0.3088 | 0.0203 | 0.4794 |
| −0.110 | 3.20×10¹⁹ | 3.0888 | −0.0509 | −0.1678 | 0.6671 | 0.0437 | 1.0338 |
| −0.090 | 6.87×10¹⁹ | 6.6085 | −0.1091 | −0.3582 | 1.4355 | 0.0935 | 2.2161 |

Between those rows, the 1.0×10¹⁷ holes per cm³ of a net doping of 10¹⁷ have this σ/τ, in the same unit:

```
    0.009693    -0.000159    -0.000528
   -0.000159     0.002083     0.000137
   -0.000528     0.000137     0.003239
```

Dividing by ne²/mₑ = 0.2818, also in that unit, gives 1/m in 1/mₑ:

```
    0.03440    -0.00057    -0.00187
   -0.00057     0.00739     0.00049
   -0.00187     0.00049     0.01149
```

Its principal masses are 29 along [1 0 0], over 30 along [−1 0 2] and over 30 along [0 1 0]. The conductivity mass of grains side by side is their harmonic mean, 56.3 mₑ, which says only that the band is flat and its carriers are localised. The Fermi level lies 0.259 eV from the edge, inside the gap, where one parabolic band of free electrons would hold 1.11×10¹⁵ per cm³. The density-of-states mass is therefore (1.00×10¹⁷/1.11×10¹⁵)^(2/3) = 20.2 mₑ.

With four different tenths of the k-points left out of the fit, though never the two at the edges, the conductivity mass is 56.37, 56.34, 56.33 and 56.30. Its largest change, 0.069 mₑ, is taken as the error from the sampling.

For electrons at 300 K, BoltzTraP2 returned these densities and conductivities, with σ/τ in 10¹⁶ S/(m s):

| Fermi level into the band (eV) | Electrons per cm³ | xx | xy | xz | yy | yz | zz |
| --- | --- | --- | --- | --- | --- | --- | --- |
| −0.320 | 1.15×10¹⁶ | 0.0000 | 0.0000 | 0.0000 | 0.0000 | 0.0000 | 0.0000 |
| −0.300 | 2.49×10¹⁶ | 0.0000 | 0.0000 | 0.0000 | 0.0000 | 0.0000 | 0.0000 |
| −0.280 | 5.40×10¹⁶ | 0.0000 | 0.0000 | 0.0000 | 0.0000 | 0.0000 | 0.0000 |
| −0.260 | 1.17×10¹⁷ | 0.0001 | 0.0000 | 0.0000 | 0.0000 | 0.0000 | 0.0000 |
| −0.240 | 2.54×10¹⁷ | 0.0001 | 0.0000 | 0.0000 | 0.0000 | 0.0000 | 0.0000 |
| −0.220 | 5.50×10¹⁷ | 0.0002 | 0.0000 | 0.0000 | 0.0000 | 0.0000 | 0.0001 |
| −0.200 | 1.19×10¹⁸ | 0.0005 | 0.0000 | 0.0001 | 0.0001 | 0.0000 | 0.0002 |
| −0.180 | 2.58×10¹⁸ | 0.0012 | 0.0000 | 0.0002 | 0.0002 | 0.0000 | 0.0004 |
| −0.160 | 5.59×10¹⁸ | 0.0025 | 0.0001 | 0.0003 | 0.0004 | 0.0000 | 0.0008 |
| −0.140 | 1.21×10¹⁹ | 0.0054 | 0.0002 | 0.0007 | 0.0009 | 0.0001 | 0.0018 |
| −0.120 | 2.61×10¹⁹ | 0.0116 | 0.0004 | 0.0015 | 0.0018 | 0.0002 | 0.0038 |
| −0.100 | 5.60×10¹⁹ | 0.0247 | 0.0009 | 0.0033 | 0.0039 | 0.0003 | 0.0081 |

Between those rows, the 1.0×10¹⁷ electrons per cm³ of a net doping of 10¹⁷ have this σ/τ, in the same unit:

```
    0.000045     0.000002     0.000006
    0.000002     0.000007     0.000001
    0.000006     0.000001     0.000015
```

Dividing by ne²/mₑ = 0.2818, also in that unit, gives 1/m in 1/mₑ:

```
    0.00016     0.00001     0.00002
    0.00001     0.00003     0.00000
    0.00002     0.00000     0.00005
```

Its principal masses are over 30 along (0.98, 0.04, 0.19), over 30 along [−1 0 1] and over 30 along [0 1 0]. The conductivity mass of grains side by side is their harmonic mean, 12700 mₑ, which says only that the band is flat and its carriers are localised. The Fermi level lies 0.264 eV from the edge, inside the gap, where one parabolic band of free electrons would hold 9.19×10¹⁴ per cm³. The density-of-states mass is therefore (1.00×10¹⁷/9.19×10¹⁴)^(2/3) = 22.8 mₑ.

With four different tenths of the k-points left out of the fit, though never the two at the edges, the conductivity mass is 12720, 12820, 12710 and 12650. Its largest change, 130 mₑ, is taken as the error from the sampling. BoltzTraP2's four fits and sums, for both carriers, took 17 s on 4 CPUs (AMD EPYC).

Hotter carriers reach further from the edge, where a band is no longer a parabola and other valleys begin:

| Carriers | T (K) | Lightest | Middle | Heaviest | Conductivity mass | Density-of-states mass |
| --- | --- | --- | --- | --- | --- | --- |
| holes | 300 | 28.9 | over 30 | over 30 | over 30 | 20.2 |
| holes | 600 | over 30 | over 30 | over 30 | over 30 | 13.3 |
| holes | 900 | over 30 | over 30 | over 30 | over 30 | 9.91 |
| electrons | 300 | over 30 | over 30 | over 30 | over 30 | 22.8 |
| electrons | 600 | over 30 | over 30 | over 30 | over 30 | 11.9 |
| electrons | 900 | over 30 | over 30 | over 30 | over 30 | 8.40 |

### The undoped crystal

A band holds carriers as N = 2(m kT/2πħ²)^(3/2) levels at its edge would, with m the density-of-states mass above. Heat then excites nᵢ = √(N_c N_v) exp(−E_g/2kT) of each kind. The gap is 3.840 eV, as these bands have it, and is kept at its value for atoms at rest.

| T (K) | N_c (per cm³) | N_v (per cm³) | E_g/2kT | nᵢ (per cm³) | Fermi level above the valence top (eV) |
| --- | --- | --- | --- | --- | --- |
| 300 | 2.73×10²¹ | 2.27×10²¹ | 74.27 | 1.38×10⁻¹¹ | 1.918 |
| 600 | 2.93×10²¹ | 3.46×10²¹ | 37.14 | 2.37×10⁵ | 1.924 |
| 900 | 3.17×10²¹ | 4.07×10²¹ | 24.76 | 6.36×10¹⁰ | 1.930 |

### Limits

A mass's error bar is its largest change when a tenth of the k-points is left out of the fit. That covers the sampling alone, and not the functional or the model. Spin–orbit coupling is left out of S31, though heavy elements make up much of a band edge in the run that relaxed the cell, so that side's mass is uncertain. Spin–orbit coupling is left out, though it's strong in the open f shell of Yb. So the moments are of spin alone, and wherever f states carry the current these values may be off by far more than their error bars. Any open shell's filling is the one in which the run settled, and wasn't compared with others. No Boltzmann mobility is given. Moments that heat has disordered would scatter the carriers and change their bands, which this calculation leaves out. Whether the crystal can be doped is a question for its defects.

## Thermoelectric transport in LaYb2Ge3F19 (S31)

The bands are VASP's, in r²SCAN, with a Hubbard U where the polymorph has one.

The values are those of state S31, which stands for the polymorph. The bands, and any rates of scattering, are those of the calculation of the carriers.

### From the bands alone

The Seebeck coefficient S is the mean entropy that a carrier takes with it, over its charge. It depends on how the time between collisions changes with energy, and not on its size, so with few carriers, all of one kind, the bands nearly settle it. Rigid bands are filled to each doping. Two simple models show how much it hangs on the scattering: one time for all carriers, and a rate in proportion to the density of states, as sound waves give. σ/τ is the conductivity for each second of that one time. A mean S is tr(σS)/tr σ, in which each direction counts by its conductivity, so off-diagonal terms can put it outside the three entries shown. The second model's rate can turn the sign of S, which is that model's doing and no prediction. Where heat excites about as many carriers as the doping gives, electrons and holes cancel in S, which then hangs on the gap and on the ratio of their times.

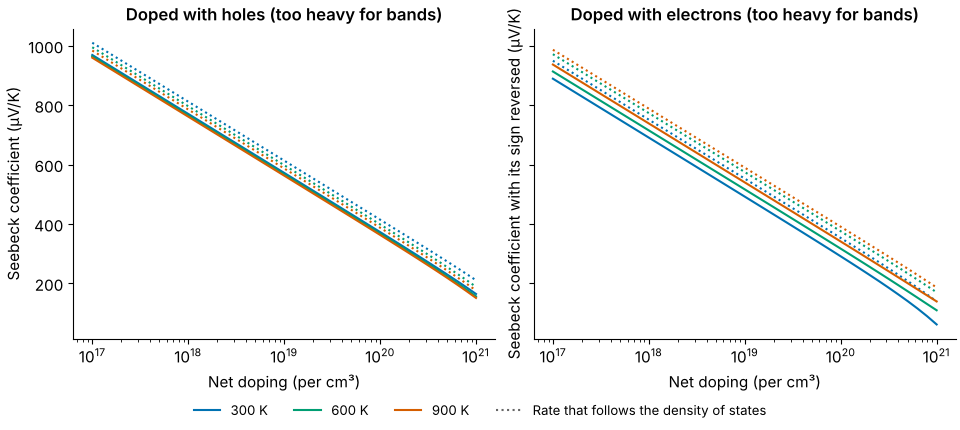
The Seebeck coefficient of LaYb2Ge3F19 (S31) from its bands alone, for grains side by side. Solid lines give every carrier the same time between collisions, and dotted ones a rate of scattering in proportion to the density of states. Where the carriers are too heavy for bands, the values are only formal.

With holes, which are too heavy for band transport, so that these are formal values, BoltzTraP2's sums give the following, with S in μV/K:

| T (K) | Net doping per cm³ | Fermi level into the band (eV) | S xx | S yy | S zz | Mean S | Mean S in the second model | σ/τ (S/(m s)) |
| --- | --- | --- | --- | --- | --- | --- | --- | --- |
| 300 | 10¹⁷ | −0.259 | +956 | +1009 | +983 | +969 | +1010 | 5.00×10¹³ |
| 300 | 3×10¹⁷ | −0.231 | +862 | +915 | +888 | +874 | +916 | 1.50×10¹⁴ |
| 300 | 10¹⁸ | −0.200 | +758 | +811 | +784 | +771 | +812 | 5.00×10¹⁴ |
| 300 | 3×10¹⁸ | −0.171 | +663 | +716 | +689 | +676 | +717 | 1.50×10¹⁵ |
| 300 | 10¹⁹ | −0.140 | +559 | +612 | +586 | +572 | +613 | 5.00×10¹⁵ |
| 300 | 3×10¹⁹ | −0.112 | +464 | +517 | +491 | +477 | +519 | 1.50×10¹⁶ |
| 300 | 10²⁰ | −0.080 | +360 | +413 | +387 | +373 | +415 | 4.96×10¹⁶ |
| 300 | 3×10²⁰ | −0.050 | +263 | +315 | +291 | +276 | +319 | 1.46×10¹⁷ |
| 300 | 10²¹ | −0.015 | +150 | +200 | +181 | +164 | +210 | 4.55×10¹⁷ |
| 600 | 10¹⁷ | −0.540 | +955 | +982 | +974 | +964 | +995 | 3.21×10¹³ |
| 600 | 3×10¹⁷ | −0.484 | +861 | +887 | +879 | +870 | +900 | 9.63×10¹³ |
| 600 | 10¹⁸ | −0.421 | +757 | +784 | +775 | +766 | +796 | 3.21×10¹⁴ |
| 600 | 3×10¹⁸ | −0.365 | +662 | +689 | +680 | +671 | +702 | 9.63×10¹⁴ |
| 600 | 10¹⁹ | −0.302 | +559 | +585 | +577 | +567 | +598 | 3.21×10¹⁵ |
| 600 | 3×10¹⁹ | −0.245 | +464 | +490 | +482 | +472 | +503 | 9.60×10¹⁵ |
| 600 | 10²⁰ | −0.182 | +359 | +385 | +377 | +368 | +398 | 3.18×10¹⁶ |
| 600 | 3×10²⁰ | −0.123 | +261 | +288 | +280 | +270 | +301 | 9.32×10¹⁶ |
| 600 | 10²¹ | −0.053 | +147 | +173 | +166 | +156 | +188 | 2.85×10¹⁷ |
| 900 | 10¹⁷ | −0.823 | +954 | +971 | +966 | +960 | +984 | 2.35×10¹³ |
| 900 | 3×10¹⁷ | −0.738 | +859 | +876 | +872 | +865 | +889 | 7.04×10¹³ |
| 900 | 10¹⁸ | −0.645 | +755 | +773 | +768 | +761 | +785 | 2.35×10¹⁴ |
| 900 | 3×10¹⁸ | −0.559 | +660 | +678 | +673 | +667 | +691 | 7.04×10¹⁴ |
| 900 | 10¹⁹ | −0.466 | +557 | +574 | +569 | +563 | +587 | 2.34×10¹⁵ |
| 900 | 3×10¹⁹ | −0.380 | +462 | +479 | +474 | +468 | +492 | 7.02×10¹⁵ |
| 900 | 10²⁰ | −0.286 | +357 | +374 | +370 | +363 | +387 | 2.32×10¹⁶ |
| 900 | 3×10²⁰ | −0.198 | +259 | +277 | +272 | +266 | +290 | 6.78×10¹⁶ |
| 900 | 10²¹ | −0.094 | +144 | +162 | +157 | +151 | +176 | 2.05×10¹⁷ |

With four different tenths of the k-points left out of the fit, the mean S at 300 K and 10¹⁹ holes per cm³ is +572.1, +572.1, +572.0 and +572.1.

With electrons, which are too heavy for band transport, so that these are formal values, BoltzTraP2's sums give the following, with S in μV/K:

| T (K) | Net doping per cm³ | Fermi level into the band (eV) | S xx | S yy | S zz | Mean S | Mean S in the second model | σ/τ (S/(m s)) |
| --- | --- | --- | --- | --- | --- | --- | --- | --- |
| 300 | 10¹⁷ | −0.264 | −889 | −889 | −889 | −889 | −950 | 2.22×10¹¹ |
| 300 | 3×10¹⁷ | −0.236 | −795 | −794 | −794 | −794 | −855 | 6.66×10¹¹ |
| 300 | 10¹⁸ | −0.205 | −691 | −690 | −690 | −691 | −751 | 2.22×10¹² |
| 300 | 3×10¹⁸ | −0.176 | −596 | −596 | −596 | −596 | −656 | 6.66×10¹² |
| 300 | 10¹⁹ | −0.145 | −492 | −492 | −492 | −492 | −553 | 2.21×10¹³ |
| 300 | 3×10¹⁹ | −0.116 | −397 | −396 | −396 | −397 | −458 | 6.60×10¹³ |
| 300 | 10²⁰ | −0.085 | −291 | −291 | −290 | −291 | −353 | 2.15×10¹⁴ |
| 300 | 3×10²⁰ | −0.054 | −191 | −190 | −189 | −190 | −255 | 5.99×10¹⁴ |
| 300 | 10²¹ | −0.015 | −63 | −60 | −59 | −62 | −139 | 1.47×10¹⁵ |
| 600 | 10¹⁷ | −0.532 | −923 | −901 | −892 | −913 | −972 | 1.17×10¹¹ |
| 600 | 3×10¹⁷ | −0.475 | −829 | −806 | −797 | −819 | −877 | 3.51×10¹¹ |
| 600 | 10¹⁸ | −0.413 | −725 | −702 | −693 | −715 | −773 | 1.17×10¹² |
| 600 | 3×10¹⁸ | −0.356 | −630 | −608 | −599 | −620 | −678 | 3.51×10¹² |
| 600 | 10¹⁹ | −0.294 | −527 | −504 | −495 | −516 | −575 | 1.17×10¹³ |
| 600 | 3×10¹⁹ | −0.236 | −432 | −409 | −399 | −421 | −480 | 3.48×10¹³ |
| 600 | 10²⁰ | −0.173 | −327 | −303 | −294 | −317 | −375 | 1.14×10¹⁴ |
| 600 | 3×10²⁰ | −0.113 | −231 | −204 | −194 | −220 | −279 | 3.22×10¹⁴ |
| 600 | 10²¹ | −0.036 | −127 | −85 | −67 | −109 | −170 | 8.53×10¹⁴ |
| 900 | 10¹⁷ | −0.804 | −951 | −916 | −900 | −937 | −987 | 8.53×10¹⁰ |
| 900 | 3×10¹⁷ | −0.719 | −856 | −822 | −805 | −842 | −892 | 2.56×10¹¹ |
| 900 | 10¹⁸ | −0.625 | −752 | −718 | −702 | −738 | −788 | 8.53×10¹¹ |
| 900 | 3×10¹⁸ | −0.540 | −658 | −623 | −607 | −644 | −693 | 2.56×10¹² |
| 900 | 10¹⁹ | −0.447 | −554 | −519 | −503 | −540 | −590 | 8.51×10¹² |
| 900 | 3×10¹⁹ | −0.361 | −459 | −424 | −408 | −445 | −495 | 2.54×10¹³ |
| 900 | 10²⁰ | −0.266 | −355 | −320 | −302 | −341 | −391 | 8.35×10¹³ |
| 900 | 3×10²⁰ | −0.176 | −260 | −222 | −203 | −245 | −295 | 2.40×10¹⁴ |
| 900 | 10²¹ | −0.065 | −157 | −110 | −82 | −139 | −186 | 6.85×10¹⁴ |

With four different tenths of the k-points left out of the fit, the mean S at 300 K and 10¹⁹ electrons per cm³ is −492.0, −492.0, −492.0 and −492.0.

### Limits

The error bar on a Seebeck coefficient from the bands alone is its largest change when a tenth of the k-points is left out of the fit. That covers the sampling alone, and not the functional or the model. Spin–orbit coupling is left out of S31, though heavy elements make up much of a band edge in the run that relaxed the cell, so that side's mass is uncertain. U − J is 6.9 eV on Yb f, as fixed by matching HSE06's gap in this compound. The moments were started opposed, as in the lowest of the calculated orders that fit this cell, and the cell ended with 0.0 μB. That state is kept at every temperature. Spin–orbit coupling is left out, though it's strong in the open f shell of Yb. So the moments are of spin alone, and wherever f states carry the current these values may be off by far more than their error bars. Any open shell's filling is the one in which the run settled, and wasn't compared with others. No power factor is given. Moments that heat has disordered would scatter the carriers and change their bands, which this calculation leaves out. The holes are so heavy that they may hop, and the Seebeck coefficient of a band then doesn't apply. The electrons are so heavy that they may hop, and the Seebeck coefficient of a band then doesn't apply. The bands are taken as rigid, and as they are at 0 K. Whether the crystal can be doped so far, or survives these temperatures, isn't decided here.
